# Simulated properties of Sr4Cu8Si5Se3O24, polymorph F2

The nominal charges in Sr4Cu8Si5Se3O24 are Sr +2, Cu +1, Si +4, Se +4 and O -2. A structure search gave the polymorphs and their orderings their names. “The learned potential” is the interatomic potential of that search. Our DFT code, like VASP, is a plane-wave DFT code. These logs supplement a report on the compound, whose other calculations supply the inputs that aren't derived here.

F2-1, one ordering of polymorph F2, as partly relaxed in r²SCAN+rVV10 with no U, in fractional coordinates:
P1; a 7.063, b 8.242, c 11.527, α 75.4, β 86.5, γ 69.9
Sr 0.049 0.336 0.097
Sr 0.879 0.252 0.464
Sr 0.602 0.678 0.830
Sr 0.039 0.839 0.059
Si 0.142 0.955 0.750
Si 0.399 0.161 0.627
Si 0.457 0.272 0.855
Si 0.078 0.606 0.836
Si 0.482 0.926 0.061
Cu 0.822 0.875 0.602
Cu 0.039 0.482 0.623
Cu 0.853 0.229 0.860
Cu 0.906 0.780 0.391
Cu 0.641 0.701 0.290
Cu 0.293 0.934 0.292
Cu 0.527 0.943 0.461
Cu 0.552 0.555 0.135
Se 0.219 0.430 0.327
Se 0.419 0.616 0.532
Se 0.701 0.150 0.220
O 0.600 0.377 0.878
O 0.509 0.074 0.942
O 0.585 0.103 0.538
O 0.188 0.293 0.560
O 0.470 0.255 0.717
O 0.363 0.978 0.708
O 0.975 0.552 0.365
O 0.168 0.246 0.317
O 0.939 0.641 0.718
O 0.931 0.643 0.945
O 0.213 0.528 0.176
O 0.225 0.395 0.880
O 0.317 0.844 0.457
O 0.574 0.540 0.422
O 0.443 0.765 0.018
O 0.279 0.024 0.127
O 0.582 0.625 0.626
O 0.686 0.852 0.146
O 0.077 0.038 0.865
O 0.218 0.733 0.806
O 0.851 0.133 0.102
O 0.716 0.350 0.238
O 0.981 0.017 0.644
O 0.869 0.023 0.341
Sr has 7 or 8 O at 2.40–2.89 Å; Si has 4 O at 1.58–1.68 Å; Cu has 2 or 3 O at 1.80–2.05 Å; Se has 3 O at 1.66–1.77 Å.
By those neighbours, the Sr polyhedra share corners and edges with one another and form sheets; the Si polyhedra share corners with one another and form chains; the Cu polyhedra share corners with one another and form isolated groups; no two Se share an anion. All the bonds between cations and anions together form a three-dimensional network.

A calculation below may use another cell or other axes, or relax the structure again.

## Charges and bonding of Sr4Cu8Si5Se3O24 in polymorph F2

Values are for ordering F2-1 (P1) alone. It stands for 100% of this polymorph's weight at 300 K, which includes any orderings that have no DFT of their own.

Bader's analysis divides space at the surfaces across which the electron density has no gradient, so that each nucleus has a basin. The basins were found in the density of all electrons, rebuilt from the projector-augmented waves, with the weights of Yu and Trinkle in critic2. The smooth valence density was then added up in them, since a grid can't resolve the cusps at the nuclei.

The cell has 44 atoms, and these vectors in Å, which fix the axes x, y and z and all fractional coordinates: a₁ = (7.0625, 0.0797, 0.0659); a₂ = (2.7455, 7.7703, -0.1021); a₃ = (0.5587, 3.0310, 11.1072). The density is that of r²SCAN+rVV10 in VASP at 600 eV, on a 3×3×2 mesh of k-points, and is tabulated on a grid of 108×120×180 points.

```
       N       E                     dE             d eps       ncg     rms          rms(c)
DAV:   1    -0.474468935458E+03   -0.47447E+03   -0.15982E+01  5048   0.379E+01    0.243E+01
DAV:   2    -0.473524282741E+03    0.94465E+00   -0.14513E+01  4712   0.550E+01    0.156E+01
DAV:   3    -0.473123806906E+03    0.40048E+00   -0.55888E+00  4336   0.251E+01    0.941E+00
DAV:   4    -0.473150967769E+03   -0.27161E-01   -0.22027E+00  4696   0.198E+01    0.641E+00
DAV:   5    -0.473009356352E+03    0.14161E+00   -0.96950E-01  4800   0.983E+00    0.124E+00
DAV:   6    -0.473012918683E+03   -0.35623E-02   -0.25753E-01  5992   0.391E+00    0.179E+00
DAV:   7    -0.473019765138E+03   -0.68465E-02   -0.71698E-02  5368   0.114E+00    0.180E+00
DAV:   8    -0.473020653691E+03   -0.88855E-03   -0.89211E-03  6960   0.276E-01    0.183E+00
DAV:   9    -0.473020375586E+03    0.27810E-03   -0.40093E-04  4592   0.122E-01    0.177E+00
DAV:  10    -0.473019956060E+03    0.41953E-03   -0.71736E-03  6824   0.788E-01    0.131E+00
DAV:  11    -0.473024903614E+03   -0.49476E-02   -0.39312E-02  6360   0.212E+00    0.270E+00
DAV:  12    -0.473023945159E+03    0.95846E-03   -0.11699E-02  5640   0.703E-01    0.280E+00
DAV:  13    -0.473020230303E+03    0.37149E-02   -0.59795E-03  6160   0.814E-01    0.286E+00
DAV:  14    -0.473019870825E+03    0.35948E-03   -0.37164E-03  6640   0.455E-01    0.244E+00
DAV:  15    -0.473019716559E+03    0.15427E-03   -0.14721E-03  7176   0.199E-01    0.224E+00
DAV:  16    -0.473019521125E+03    0.19543E-03   -0.36920E-04  6648   0.157E-01    0.199E+00
DAV:  17    -0.473019337531E+03    0.18359E-03   -0.92167E-04  6776   0.291E-01    0.173E+00
DAV:  18    -0.473019299219E+03    0.38313E-04   -0.46231E-04  6408   0.112E-01    0.159E+00
DAV:  19    -0.473019156766E+03    0.14245E-03   -0.10312E-04  3936   0.585E-02    0.148E+00
DAV:  20    -0.473019035138E+03    0.12163E-03   -0.20423E-05  3232   0.366E-02    0.140E+00
DAV:  21    -0.473018735103E+03    0.30003E-03   -0.22374E-04  6208   0.100E-01    0.119E+00
DAV:  22    -0.473018555596E+03    0.17951E-03   -0.13143E-04  4424   0.611E-02    0.106E+00
DAV:  23    -0.473018503117E+03    0.52479E-04   -0.23964E-05  2976   0.379E-02    0.104E+00
DAV:  24    -0.473018374764E+03    0.12835E-03   -0.25298E-05  3064   0.355E-02    0.961E-01
DAV:  25    -0.473018090651E+03    0.28411E-03   -0.16220E-04  4248   0.715E-02    0.787E-01
DAV:  26    -0.473017755697E+03    0.33495E-03   -0.37531E-04  5776   0.113E-01    0.489E-01
DAV:  27    -0.473017719352E+03    0.36345E-04   -0.12170E-04  3656   0.507E-02    0.439E-01
DAV:  28    -0.473017592048E+03    0.12730E-03   -0.14558E-04  4008   0.864E-02    0.280E-01
DAV:  29    -0.473017552757E+03    0.39291E-04   -0.97204E-05  3920   0.485E-02    0.162E-01
DAV:  30    -0.473017545051E+03    0.77060E-05   -0.29480E-05  2712   0.235E-02
   1 F= -.47301755E+03 E0= -.47301755E+03  d E =-.372133E-20
```

This is critic2's table, with the atoms in order of atomic number. Volumes are in bohr³, each of 0.14818 Å³. The last column has the valence electrons in each basin, and the columns cp, ncp and mult, which label the sites, aren't used. Nor are Pop and Lap, the sums of the whole density and its Laplacian, which the cusps spoil.

```
* Integrated atomic properties
# Integrable properties 1 to 4
# Id   cp   ncp   Name  Z   mult     Volume            Pop             Lap          electrons
  1    1    1      O    8   --   1.06706310E+02  9.53218668E+00  9.02902049E-01  7.48217085E+00
  2    2    2      O    8   --   1.17170089E+02  9.67313665E+00  8.42655940E-02  7.65056003E+00
  3    3    3      O    8   --   9.61538365E+01  9.45304099E+00  2.04467633E+00  7.44486581E+00
  4    4    4      O    8   --   9.47976462E+01  9.48560075E+00 -3.16060572E+00  7.47676291E+00
  5    5    5      O    8   --   1.11713051E+02  9.66110633E+00 -1.30107296E-01  7.65588710E+00
  6    6    6      O    8   --   9.95139388E+01  9.63937582E+00 -1.73429178E+00  7.65116485E+00
  7    7    7      O    8   --   8.66331178E+01  9.12037405E+00 -3.50857288E-01  7.12612828E+00
  8    8    8      O    8   --   9.54847098E+01  9.19259604E+00  1.13488134E+00  7.17994776E+00
  9    9    9      O    8   --   8.90556625E+01  9.47476599E+00  5.00718095E-01  7.45580907E+00
  10   10   10     O    8   --   1.21202868E+02  9.61277414E+00 -3.56935775E-01  7.59861415E+00
  11   11   11     O    8   --   1.08074556E+02  9.21860895E+00 -3.18395951E-01  7.21241553E+00
  12   12   12     O    8   --   1.09393981E+02  9.63767987E+00  2.41862498E-02  7.65580609E+00
  13   13   13     O    8   --   8.76636694E+01  9.06988262E+00  4.32828601E+00  7.08147125E+00
  14   14   14     O    8   --   9.27370296E+01  9.20449522E+00  3.22304543E-01  7.13000043E+00
  15   15   15     O    8   --   9.90757729E+01  9.54338366E+00  4.92065054E+00  7.49249678E+00
  16   16   16     O    8   --   1.01164648E+02  9.59481312E+00 -3.61751080E-01  7.49650227E+00
  17   17   17     O    8   --   1.04094122E+02  9.17248960E+00 -5.70101722E-02  7.12729405E+00
  18   18   18     O    8   --   9.83147623E+01  9.49134616E+00 -2.72716782E-01  7.47557391E+00
  19   19   19     O    8   --   1.06013606E+02  9.46487153E+00 -6.14376731E-01  7.48143931E+00
  20   20   20     O    8   --   1.02021888E+02  9.67800943E+00 -3.69385077E-01  7.65074659E+00
  21   21   21     O    8   --   9.39851463E+01  9.18847881E+00 -3.92678476E-03  7.16809652E+00
  22   22   22     O    8   --   8.85871089E+01  9.17209699E+00  1.61031419E+00  7.14287763E+00
  23   23   23     O    8   --   1.14994119E+02  9.80829235E+00  1.02309084E+00  7.54705317E+00
  24   24   24     O    8   --   8.74177802E+01  9.11193274E+00 -2.68624582E-01  7.10762191E+00
  25   25   25     Si   14  --   2.06625273E+01  1.07077435E+01  1.90703332E+00  7.95036745E-01
  26   26   26     Si   14  --   2.00880310E+01  1.09656879E+01  4.53253394E-01  7.82776724E-01
  27   27   27     Si   14  --   1.99977417E+01  1.07229767E+01 -2.12739950E-01  7.65875951E-01
  28   28   28     Si   14  --   2.02366496E+01  1.05161191E+01 -2.78959357E-01  7.92326547E-01
  29   29   29     Si   14  --   1.99982522E+01  1.17900998E+01 -4.90796414E+00  7.92019629E-01
  30   30   30     Cu   29  --   9.57860654E+01  2.86452541E+01 -1.65063860E+00  1.03303060E+01
  31   31   31     Cu   29  --   1.11633486E+02  3.24124384E+01  1.37751904E+00  1.03604993E+01
  32   32   32     Cu   29  --   1.22451421E+02  2.72860488E+01 -2.44001171E-01  1.03950886E+01
  33   33   33     Cu   29  --   1.04146609E+02  2.74367578E+01 -2.39674008E-01  1.04377886E+01
  34   34   34     Cu   29  --   8.56353720E+01  2.82505240E+01  7.35189339E-02  1.03780353E+01
  35   35   35     Cu   29  --   1.00287395E+02  2.73869051E+01 -6.95937677E-01  1.03565759E+01
  36   36   36     Cu   29  --   9.29377367E+01  3.22541667E+01 -4.84394370E+00  1.03992672E+01
  37   37   37     Cu   29  --   1.09753508E+02  2.71050151E+01  6.76326851E-01  1.03811512E+01
  38   38   38     Se   34  --   9.98206754E+01  3.06038400E+01 -3.25091785E-01  4.05275343E+00
  39   39   39     Se   34  --   1.03373624E+02  3.38237788E+01  9.53227134E-01  4.07087726E+00
  40   40   40     Se   34  --   1.06749800E+02  3.09884796E+01 -2.65471051E+00  4.07875598E+00
  41   41   41     Sr   38  --   1.19661231E+02  3.47596957E+01  6.18164039E-02  8.34563115E+00
  42   42   42     Sr   38  --   1.16460204E+02  3.49604914E+01  3.26246760E-01  8.32142115E+00
  43   43   43     Sr   38  --   1.14202646E+02  3.48559918E+01  1.21276752E+00  8.34443131E+00
  44   44   44     Sr   38  --   1.17568223E+02  3.49367987E+01  1.14660754E-01  8.32807592E+00
------------------------------------------------------------------------------------------------
  Sum                            4.11342062E+03  7.46610152E+02 -6.02699834E-12  3.10000000E+02
```

critic2 took 8.3 s, reading the grids included, with 16 threads (AMD EPYC).

The basins hold 310.000 of the cell's 310 valence electrons, and fill 609.55 of its 609.55 Å³. An atom's charge is the valence count that the calculation gives it, less the electrons N in its basin. Its radius is that of a sphere of the basin's volume.

| Site | Atoms | Fractional position | Valence | N | Charge (e) | Volume (Å³) | Radius (Å) |
| --- | --- | --- | --- | --- | --- | --- | --- |
| Sr1 | 1 | 0.049 0.336 0.097 | 10 | 8.346 | +1.654 | 17.73 | 1.62 |
| Sr2 | 1 | 0.879 0.252 0.464 | 10 | 8.321 | +1.679 | 17.26 | 1.60 |
| Sr3 | 1 | 0.602 0.678 0.830 | 10 | 8.344 | +1.656 | 16.92 | 1.59 |
| Sr4 | 1 | 0.039 0.839 0.059 | 10 | 8.328 | +1.672 | 17.42 | 1.61 |
| Si1 | 1 | 0.142 0.955 0.750 | 4 | 0.795 | +3.205 | 3.06 | 0.90 |
| Si2 | 1 | 0.399 0.161 0.627 | 4 | 0.783 | +3.217 | 2.98 | 0.89 |
| Si3 | 1 | 0.457 0.272 0.855 | 4 | 0.766 | +3.234 | 2.96 | 0.89 |
| Si4 | 1 | 0.078 0.606 0.836 | 4 | 0.792 | +3.208 | 3.00 | 0.89 |
| Si5 | 1 | 0.482 0.926 0.061 | 4 | 0.792 | +3.208 | 2.96 | 0.89 |
| Cu1 | 1 | 0.822 0.875 0.602 | 11 | 10.330 | +0.670 | 14.19 | 1.50 |
| Cu2 | 1 | 0.039 0.482 0.623 | 11 | 10.361 | +0.639 | 16.54 | 1.58 |
| Cu3 | 1 | 0.853 0.229 0.860 | 11 | 10.395 | +0.605 | 18.15 | 1.63 |
| Cu4 | 1 | 0.906 0.780 0.391 | 11 | 10.438 | +0.562 | 15.43 | 1.54 |
| Cu5 | 1 | 0.641 0.701 0.290 | 11 | 10.378 | +0.622 | 12.69 | 1.45 |
| Cu6 | 1 | 0.293 0.934 0.292 | 11 | 10.357 | +0.643 | 14.86 | 1.53 |
| Cu7 | 1 | 0.527 0.943 0.461 | 11 | 10.399 | +0.601 | 13.77 | 1.49 |
| Cu8 | 1 | 0.552 0.555 0.135 | 11 | 10.381 | +0.619 | 16.26 | 1.57 |
| Se1 | 1 | 0.219 0.430 0.327 | 6 | 4.053 | +1.947 | 14.79 | 1.52 |
| Se2 | 1 | 0.419 0.616 0.532 | 6 | 4.071 | +1.929 | 15.32 | 1.54 |
| Se3 | 1 | 0.701 0.150 0.220 | 6 | 4.079 | +1.921 | 15.82 | 1.56 |
| O1 | 1 | 0.600 0.377 0.878 | 6 | 7.482 | -1.482 | 15.81 | 1.56 |
| O2 | 1 | 0.509 0.074 0.942 | 6 | 7.651 | -1.651 | 17.36 | 1.61 |
| O3 | 1 | 0.585 0.103 0.538 | 6 | 7.445 | -1.445 | 14.25 | 1.50 |
| O4 | 1 | 0.188 0.293 0.560 | 6 | 7.477 | -1.477 | 14.05 | 1.50 |
| O5 | 1 | 0.470 0.255 0.717 | 6 | 7.656 | -1.656 | 16.55 | 1.58 |
| O6 | 1 | 0.363 0.978 0.708 | 6 | 7.651 | -1.651 | 14.75 | 1.52 |
| O7 | 1 | 0.975 0.552 0.365 | 6 | 7.126 | -1.126 | 12.84 | 1.45 |
| O8 | 1 | 0.168 0.246 0.317 | 6 | 7.180 | -1.180 | 14.15 | 1.50 |
| O9 | 1 | 0.939 0.641 0.718 | 6 | 7.456 | -1.456 | 13.20 | 1.47 |
| O10 | 1 | 0.931 0.643 0.945 | 6 | 7.599 | -1.599 | 17.96 | 1.62 |
| O11 | 1 | 0.213 0.528 0.176 | 6 | 7.212 | -1.212 | 16.02 | 1.56 |
| O12 | 1 | 0.225 0.395 0.880 | 6 | 7.656 | -1.656 | 16.21 | 1.57 |
| O13 | 1 | 0.317 0.844 0.457 | 6 | 7.082 | -1.082 | 12.99 | 1.46 |
| O14 | 1 | 0.574 0.540 0.422 | 6 | 7.130 | -1.130 | 13.74 | 1.49 |
| O15 | 1 | 0.443 0.765 0.018 | 6 | 7.492 | -1.492 | 14.68 | 1.52 |
| O16 | 1 | 0.279 0.024 0.127 | 6 | 7.497 | -1.497 | 14.99 | 1.53 |
| O17 | 1 | 0.582 0.625 0.626 | 6 | 7.127 | -1.127 | 15.43 | 1.54 |
| O18 | 1 | 0.686 0.852 0.146 | 6 | 7.476 | -1.476 | 14.57 | 1.52 |
| O19 | 1 | 0.077 0.038 0.865 | 6 | 7.481 | -1.481 | 15.71 | 1.55 |
| O20 | 1 | 0.218 0.733 0.806 | 6 | 7.651 | -1.651 | 15.12 | 1.53 |
| O21 | 1 | 0.851 0.133 0.102 | 6 | 7.168 | -1.168 | 13.93 | 1.49 |
| O22 | 1 | 0.716 0.350 0.238 | 6 | 7.143 | -1.143 | 13.13 | 1.46 |
| O23 | 1 | 0.981 0.017 0.644 | 6 | 7.547 | -1.547 | 17.04 | 1.60 |
| O24 | 1 | 0.869 0.023 0.341 | 6 | 7.108 | -1.108 | 12.95 | 1.46 |

For an error bar the charges were found again in r²SCAN with lighter settings: 500 eV, a 2×2×1 mesh, a grid of 90×100×144 points and no rVV10.

```
* Integrated atomic properties
# Integrable properties 1 to 4
# Id   cp   ncp   Name  Z   mult     Volume            Pop             Lap          electrons
  1    1    1      O    8   --   1.06705560E+02  9.46387036E+00  1.06938763E+00  7.47904161E+00
  2    2    2      O    8   --   1.17050568E+02  9.63920826E+00 -1.33249575E-02  7.64629194E+00
  3    3    3      O    8   --   9.61609814E+01  9.39043605E+00  4.06545679E-01  7.44161692E+00
  4    4    4      O    8   --   9.46662851E+01  9.47788544E+00  1.20251509E+00  7.47169551E+00
  5    5    5      O    8   --   1.11380009E+02  9.60973318E+00  1.12067350E+00  7.65065881E+00
  6    6    6      O    8   --   9.94606026E+01  9.67361604E+00 -1.53993023E+00  7.64749575E+00
  7    7    7      O    8   --   8.67358226E+01  9.12387729E+00 -1.28184830E+00  7.12606315E+00
  8    8    8      O    8   --   9.55500350E+01  9.14713641E+00  7.28445886E+00  7.17968275E+00
  9    9    9      O    8   --   8.87483540E+01  9.41339105E+00 -6.12261939E-01  7.45079533E+00
  10   10   10     O    8   --   1.20974974E+02  9.65060513E+00 -9.15979827E-01  7.59563825E+00
  11   11   11     O    8   --   1.07944322E+02  9.24098191E+00  1.10924303E-01  7.20984298E+00
  12   12   12     O    8   --   1.09585658E+02  9.62187355E+00 -1.30197498E+00  7.65356043E+00
  13   13   13     O    8   --   8.77072120E+01  9.05216495E+00  1.48967972E-01  7.07944677E+00
  14   14   14     O    8   --   9.27285272E+01  9.16437978E+00 -6.48900406E-01  7.12807171E+00
  15   15   15     O    8   --   9.88954386E+01  9.44064706E+00 -5.91138101E-01  7.48886733E+00
  16   16   16     O    8   --   1.00997352E+02  9.46919453E+00  2.54978208E-01  7.49273533E+00
  17   17   17     O    8   --   1.03916881E+02  9.09841017E+00 -1.30287838E-01  7.12445669E+00
  18   18   18     O    8   --   9.82295984E+01  9.57010683E+00 -2.53041859E+00  7.47117361E+00
  19   19   19     O    8   --   1.05734423E+02  9.47473082E+00 -4.25809873E-02  7.47722292E+00
  20   20   20     O    8   --   1.02123686E+02  9.68492879E+00 -9.22400152E-01  7.64795636E+00
  21   21   21     O    8   --   9.36974823E+01  9.14569235E+00 -7.10423836E-01  7.16455706E+00
  22   22   22     O    8   --   8.86241113E+01  9.12574017E+00  8.89329538E+00  7.14142808E+00
  23   23   23     O    8   --   1.14766736E+02  9.52854663E+00 -6.52387272E-01  7.54343150E+00
  24   24   24     O    8   --   8.73031836E+01  9.09701773E+00 -1.64502731E-01  7.10462245E+00
  25   25   25     Si   14  --   2.09064239E+01  1.05937081E+01  1.43740897E+00  8.04709379E-01
  26   26   26     Si   14  --   2.03666088E+01  1.09201116E+01  5.29877955E-01  7.93352202E-01
  27   27   27     Si   14  --   2.03187775E+01  1.07493469E+01 -1.18065902E+00  7.76239155E-01
  28   28   28     Si   14  --   2.04944912E+01  1.04673490E+01  5.86638082E-01  8.02182774E-01
  29   29   29     Si   14  --   2.02666180E+01  1.05180019E+01  6.67992518E-01  8.02731606E-01
  30   30   30     Cu   29  --   9.57561032E+01  2.69996249E+01  5.66337387E-02  1.03307397E+01
  31   31   31     Cu   29  --   1.11583503E+02  2.70592902E+01 -2.22479278E-01  1.03627403E+01
  32   32   32     Cu   29  --   1.22554488E+02  2.84142470E+01  9.37064305E-01  1.03979781E+01
  33   33   33     Cu   29  --   1.04222385E+02  2.71507730E+01 -2.00413742E-01  1.04393713E+01
  34   34   34     Cu   29  --   8.55489698E+01  2.86809948E+01 -1.00669512E+00  1.03790244E+01
  35   35   35     Cu   29  --   1.00330933E+02  2.69911402E+01 -3.32651846E-01  1.03587746E+01
  36   36   36     Cu   29  --   9.30049306E+01  2.68233492E+01  7.35914828E-01  1.04014837E+01
  37   37   37     Cu   29  --   1.09697419E+02  2.68320244E+01 -1.41168758E-01  1.03833272E+01
  38   38   38     Se   34  --   9.97772624E+01  3.44654800E+01 -6.44894950E+00  4.05511453E+00
  39   39   39     Se   34  --   1.03422866E+02  3.04700735E+01 -7.63187229E-02  4.07368319E+00
  40   40   40     Se   34  --   1.06929912E+02  3.31446047E+01 -5.01575931E+00  4.08233017E+00
  41   41   41     Sr   38  --   1.19797437E+02  3.49685557E+01  1.22585072E+00  8.34558242E+00
  42   42   42     Sr   38  --   1.16634419E+02  3.59289164E+01 -7.57953113E-01  8.32117686E+00
  43   43   43     Sr   38  --   1.14382399E+02  3.47885641E+01  1.31115226E+00  8.34508888E+00
  44   44   44     Sr   38  --   1.17736871E+02  3.46741514E+01 -5.38871447E-01  8.32802095E+00
------------------------------------------------------------------------------------------------
  Sum                            4.11342062E+03  7.35944481E+02 -3.78663767E-12  3.10000005E+02
```

critic2 took 3.4 s, reading the grids included, with 16 threads (Intel(R) Xeon(R) Processor).

Then they were found with those settings in the hybrid HSE06.

```
       N       E                     dE             d eps       ncg     rms          rms(c)
DAV:   1    -0.352700329687E+03   -0.35270E+03   -0.48827E+00  2172   0.161E+01    0.813E+00
DAV:   2    -0.352712593018E+03   -0.12263E-01   -0.16985E+00  1656   0.116E+01    0.773E+00
DAV:   3    -0.352710955671E+03    0.16373E-02   -0.34181E-01  2464   0.283E+00    0.815E+00
DAV:   4    -0.352708346658E+03    0.26090E-02   -0.42179E-02  1716   0.993E-01    0.660E+00
DAV:   5    -0.352703183614E+03    0.51630E-02   -0.13697E-02  1788   0.731E-01    0.523E+00
DAV:   6    -0.352700806830E+03    0.23768E-02   -0.42032E-03  1292   0.334E-01    0.399E+00
DAV:   7    -0.352699505595E+03    0.13012E-02   -0.15603E-03   896   0.196E-01    0.305E+00
DAV:   8    -0.352698811667E+03    0.69393E-03   -0.10760E-03   860   0.170E-01    0.232E+00
DAV:   9    -0.352698456597E+03    0.35507E-03   -0.86107E-04   816   0.151E-01    0.177E+00
DAV:  10    -0.352698287674E+03    0.16892E-03   -0.73923E-04   776   0.131E-01    0.135E+00
DAV:  11    -0.352698219174E+03    0.68500E-04   -0.63914E-04   760   0.117E-01    0.103E+00
DAV:  12    -0.352698200486E+03    0.18688E-04   -0.51322E-04   748   0.105E-01    0.790E-01
DAV:  13    -0.352698204564E+03   -0.40779E-05   -0.41093E-04   740   0.910E-02    0.608E-01
DAV:  14    -0.352698217812E+03   -0.13247E-04   -0.32299E-04   736   0.801E-02
   1 F= -.35269822E+03 E0= -.35269822E+03  d E =-.169262E-29
```

```
* Integrated atomic properties
# Integrable properties 1 to 4
# Id   cp   ncp   Name  Z   mult     Volume            Pop             Lap          electrons
  1    1    1      O    8   --   1.07287846E+02  9.46600251E+00  1.00568434E+00  7.48028025E+00
  2    2    2      O    8   --   1.17204743E+02  9.63349171E+00 -1.48311997E-02  7.63953365E+00
  3    3    3      O    8   --   9.64575221E+01  9.39119155E+00  3.37555348E-01  7.44250580E+00
  4    4    4      O    8   --   9.50383908E+01  9.48235278E+00  1.20928480E+00  7.47612768E+00
  5    5    5      O    8   --   1.11695277E+02  9.60391240E+00  1.02666762E+00  7.64456433E+00
  6    6    6      O    8   --   9.94644502E+01  9.66728916E+00 -1.51022923E+00  7.64054100E+00
  7    7    7      O    8   --   8.75214004E+01  9.13933635E+00 -1.22169129E+00  7.14172364E+00
  8    8    8      O    8   --   9.60871601E+01  9.16072709E+00  7.58010194E+00  7.19368282E+00
  9    9    9      O    8   --   8.92811024E+01  9.41361430E+00 -3.59820059E-01  7.45087968E+00
  10   10   10     O    8   --   1.21246285E+02  9.65075671E+00 -8.93501995E-01  7.59496862E+00
  11   11   11     O    8   --   1.08782246E+02  9.25542167E+00  2.01258408E-01  7.22489178E+00
  12   12   12     O    8   --   1.09734651E+02  9.61556372E+00 -1.21188196E+00  7.64638158E+00
  13   13   13     O    8   --   8.86910716E+01  9.06526275E+00  1.56063086E-02  7.09279718E+00
  14   14   14     O    8   --   9.34950335E+01  9.17989792E+00 -5.55273904E-01  7.14393482E+00
  15   15   15     O    8   --   9.91750789E+01  9.44324477E+00 -6.30741260E-01  7.49077490E+00
  16   16   16     O    8   --   1.01333024E+02  9.47190164E+00  3.42116257E-01  7.49534618E+00
  17   17   17     O    8   --   1.05195306E+02  9.11850941E+00 -2.57319848E-01  7.14481516E+00
  18   18   18     O    8   --   9.88369228E+01  9.57679963E+00 -2.14260705E+00  7.47787713E+00
  19   19   19     O    8   --   1.06193261E+02  9.47753851E+00  1.05576965E-01  7.47888316E+00
  20   20   20     O    8   --   1.02067210E+02  9.67912742E+00 -9.39821358E-01  7.64111845E+00
  21   21   21     O    8   --   9.42371106E+01  9.15902842E+00 -7.60709856E-01  7.17801729E+00
  22   22   22     O    8   --   8.92879369E+01  9.13858587E+00  9.13533924E+00  7.15451675E+00
  23   23   23     O    8   --   1.15286467E+02  9.52949024E+00 -6.04095408E-01  7.54404808E+00
  24   24   24     O    8   --   8.81252977E+01  9.11242303E+00 -9.32433617E-02  7.12007953E+00
  25   25   25     Si   14  --   2.11267594E+01  1.06099934E+01  1.46093677E+00  8.20437530E-01
  26   26   26     Si   14  --   2.06031555E+01  1.09370469E+01  5.14942051E-01  8.09762689E-01
  27   27   27     Si   14  --   2.05589855E+01  1.07661263E+01 -1.15323778E+00  7.92429686E-01
  28   28   28     Si   14  --   2.07315775E+01  1.04840359E+01  5.52901372E-01  8.18377955E-01
  29   29   29     Si   14  --   2.04997673E+01  1.05352488E+01  6.88855279E-01  8.19575976E-01
  30   30   30     Cu   29  --   9.44567534E+01  2.70013997E+01  1.08859500E-01  1.03332689E+01
  31   31   31     Cu   29  --   1.10276638E+02  2.70614311E+01 -2.87757507E-01  1.03650466E+01
  32   32   32     Cu   29  --   1.20460914E+02  2.84092265E+01  4.33276113E-01  1.03924284E+01
  33   33   33     Cu   29  --   1.02760062E+02  2.71340946E+01  1.57448176E-01  1.04231056E+01
  34   34   34     Cu   29  --   8.48606186E+01  2.86845081E+01 -6.40356555E-01  1.03829876E+01
  35   35   35     Cu   29  --   9.92108721E+01  2.69940516E+01 -7.94669680E-01  1.03623839E+01
  36   36   36     Cu   29  --   9.18868086E+01  2.68181693E+01  8.13619322E-01  1.03966587E+01
  37   37   37     Cu   29  --   1.07919135E+02  2.68315592E+01 -1.45846344E-01  1.03834347E+01
  38   38   38     Se   34  --   9.90876872E+01  3.44202262E+01 -6.56622568E+00  4.01141170E+00
  39   39   39     Se   34  --   1.02513389E+02  3.04186320E+01  2.33578033E-02  4.02397836E+00
  40   40   40     Se   34  --   1.06233991E+02  3.30941118E+01 -6.40532753E+00  4.03343722E+00
  41   41   41     Sr   38  --   1.19825199E+02  3.49553397E+01  1.14374178E+00  8.33294054E+00
  42   42   42     Sr   38  --   1.16597197E+02  3.59178664E+01 -6.34873810E-01  8.31089528E+00
  43   43   43     Sr   38  --   1.14345230E+02  3.47762569E+01  1.52782212E+00  8.33215212E+00
  44   44   44     Sr   38  --   1.17741088E+02  3.46632069E+01 -5.60888841E-01  8.31700173E+00
------------------------------------------------------------------------------------------------
  Sum                            4.11342062E+03  7.35944001E+02  4.29434266E-13  3.10000005E+02
```

The error bar is the root of the sum of the squares of the two changes in each element's mean. It covers the settings and the choice between these two functionals, and not the choice of how to divide space.

| Element | First run (e) | Lighter settings (e) | HSE06 (e) | ± |
| --- | --- | --- | --- | --- |
| Sr | +1.665 | +1.665 | +1.677 | 0.012 |
| Si | +3.214 | +3.204 | +3.188 | 0.019 |
| Cu | +0.620 | +0.618 | +0.620 | 0.003 |
| Se | +1.932 | +1.930 | +1.977 | 0.048 |
| O | -1.395 | -1.392 | -1.397 | 0.006 |

Hirshfeld's rule divides space otherwise. It shares the density at each point among the atoms in proportion to their free, neutral densities, and usually gives smaller charges. Here it was applied to the smooth valence density of the first run.

```
* Integrated atomic properties
# Integrable properties 1 to 4
# Id   cp   ncp   Name  Z   mult     Volume            Pop             Lap          electrons
  1    1    1      O    8   --   5.92549824E+01  8.39332791E+00 -2.41351099E+00  6.33050715E+00
  2    2    2      O    8   --   5.81121688E+01  8.27338090E+00 -3.12576559E+00  6.23230542E+00
  3    3    3      O    8   --   5.57892333E+01  8.31884283E+00 -2.40950303E+00  6.29852881E+00
  4    4    4      O    8   --   5.53192368E+01  8.35077115E+00 -2.45700810E+00  6.32933318E+00
  5    5    5      O    8   --   5.79938742E+01  8.27448811E+00 -3.04104137E+00  6.25018498E+00
  6    6    6      O    8   --   5.36345767E+01  8.24721977E+00 -3.14197999E+00  6.24277852E+00
  7    7    7      O    8   --   5.59529689E+01  8.26765638E+00 -2.10577843E+00  6.25766824E+00
  8    8    8      O    8   --   6.09890375E+01  8.31796742E+00 -2.26846859E+00  6.28960328E+00
  9    9    9      O    8   --   5.17527359E+01  8.32070758E+00 -2.40628650E+00  6.28864011E+00
  10   10   10     O    8   --   6.19373522E+01  8.38065270E+00 -2.79526188E+00  6.35638855E+00
  11   11   11     O    8   --   6.30651501E+01  8.32138586E+00 -2.32395572E+00  6.29999566E+00
  12   12   12     O    8   --   5.58253274E+01  8.23110098E+00 -3.16928843E+00  6.23298400E+00
  13   13   13     O    8   --   5.78144471E+01  8.24619322E+00 -1.87225837E+00  6.24089114E+00
  14   14   14     O    8   --   6.00047238E+01  8.36770119E+00 -2.05443486E+00  6.27645836E+00
  15   15   15     O    8   --   5.60567619E+01  8.37956081E+00 -2.59030933E+00  6.31788585E+00
  16   16   16     O    8   --   5.63570912E+01  8.43641685E+00 -2.56761090E+00  6.32680964E+00
  17   17   17     O    8   --   6.57098464E+01  8.33123951E+00 -2.06529867E+00  6.26821774E+00
  18   18   18     O    8   --   5.68647305E+01  8.35848339E+00 -2.49336054E+00  6.33144846E+00
  19   19   19     O    8   --   5.79873120E+01  8.31552884E+00 -2.43997962E+00  6.31920829E+00
  20   20   20     O    8   --   5.36673686E+01  8.27212554E+00 -3.19016434E+00  6.22913283E+00
  21   21   21     O    8   --   6.01217720E+01  8.30842899E+00 -2.27030814E+00  6.27113352E+00
  22   22   22     O    8   --   5.71864156E+01  8.29897215E+00 -2.15276419E+00  6.25424377E+00
  23   23   23     O    8   --   6.09026880E+01  8.63715265E+00 -2.55646933E+00  6.36228328E+00
  24   24   24     O    8   --   5.73614938E+01  8.26583749E+00 -2.09376935E+00  6.24601882E+00
  25   25   25     Si   14  --   1.12573942E+02  1.34743279E+01  5.64114848E+00  3.60332102E+00
  26   26   26     Si   14  --   1.11995296E+02  1.37513577E+01  5.78489565E+00  3.60569187E+00
  27   27   27     Si   14  --   1.19276639E+02  1.34805700E+01  5.78193921E+00  3.56328571E+00
  28   28   28     Si   14  --   1.09518433E+02  1.32821657E+01  5.49137924E+00  3.60141957E+00
  29   29   29     Si   14  --   1.09434808E+02  1.45950303E+01  5.75860194E+00  3.63670973E+00
  30   30   30     Cu   29  --   1.09062025E+02  2.90416448E+01  7.40244329E-01  1.07352581E+01
  31   31   31     Cu   29  --   1.22162730E+02  3.27882972E+01  5.25215041E-01  1.07428142E+01
  32   32   32     Cu   29  --   1.25960610E+02  2.75840893E+01  2.80385284E-01  1.07025575E+01
  33   33   33     Cu   29  --   1.14609549E+02  2.77914508E+01  6.96310098E-01  1.07971033E+01
  34   34   34     Cu   29  --   1.01082233E+02  2.86516222E+01  7.70102492E-01  1.07853762E+01
  35   35   35     Cu   29  --   1.12543509E+02  2.77832689E+01  7.17931031E-01  1.07600311E+01
  36   36   36     Cu   29  --   1.06275146E+02  3.26323432E+01  6.83328676E-01  1.07816425E+01
  37   37   37     Cu   29  --   1.16834560E+02  2.74456670E+01  4.84728053E-01  1.07299290E+01
  38   38   38     Se   34  --   1.37423595E+02  3.20306397E+01  3.04507502E+00  5.53413057E+00
  39   39   39     Se   34  --   1.41227757E+02  3.52447444E+01  3.03926799E+00  5.54271318E+00
  40   40   40     Se   34  --   1.37482561E+02  3.23646349E+01  2.91049225E+00  5.50941460E+00
  41   41   41     Sr   38  --   2.11149719E+02  3.60366064E+01  4.23481459E+00  9.60619879E+00
  42   42   42     Sr   38  --   2.10558193E+02  3.63321881E+01  4.76725138E+00  9.67581858E+00
  43   43   43     Sr   38  --   2.05972291E+02  3.61480375E+01  4.33841623E+00  9.62103543E+00
  44   44   44     Sr   38  --   2.08615728E+02  3.62363232E+01  4.31304928E+00  9.61289960E+00
------------------------------------------------------------------------------------------------
  Sum                            4.11342062E+03  7.46610152E+02 -1.03197451E-11  3.10000000E+02
```

critic2 took 17.0 s, reading the grids included, with 16 threads (AMD EPYC).

| Element | Valence | Mean N | Hirshfeld charge (e) | Bader charge (e) |
| --- | --- | --- | --- | --- |
| Sr | 10 | 9.629 | +0.371 | +1.665 |
| Si | 4 | 3.602 | +0.398 | +3.214 |
| Cu | 11 | 10.754 | +0.246 | +0.620 |
| Se | 6 | 5.529 | +0.471 | +1.932 |
| O | 6 | 6.286 | -0.286 | -1.395 |

The nominal charges are oxidation states that were assumed with the composition, and not calculated, so they need not be this structure's. Against them the mean Bader charges are Sr +1.67 for +2 (83%), Si +3.21 for +4 (80%), Cu +0.62 for +1 (62%), Se +1.93 for +4 (48%) and O -1.40 for -2 (70%).

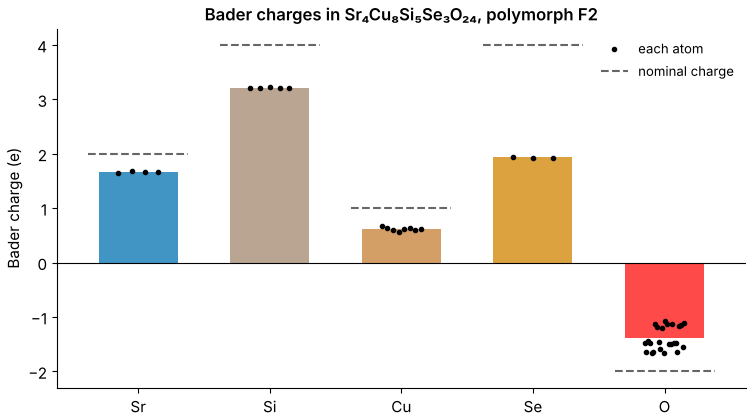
The Bader charge of each atom (dots) and each element's mean (bars), with the assumed nominal charges (dashed).

Neighbours are pairs with no third atom in the sphere that they span, and within 1.2 times either atom's nearest distance, with each distance scaled by the two covalent radii. A contact with under a fifth of the density of the densest one between the same elements is left out, as is one whose line dips twice. Along each pair's straight line the density of all electrons was interpolated, and its least value found. That lies close to the bond critical point of an unbent bond. It is low where closed shells touch, and higher where electrons are shared. Its place divides the distance into two radii.

| Pair | Distance (Å) | In the cell | Least density (e/Å³) | First radius (Å) | Second radius (Å) |
| --- | --- | --- | --- | --- | --- |
| Se2–O17 | 1.657 | 1 | 1.573 | 0.80 | 0.86 |
| Se3–O21 | 1.676 | 1 | 1.515 | 0.80 | 0.87 |
| Se1–O8 | 1.704 | 1 | 1.432 | 0.82 | 0.89 |
| Se1–O11 | 1.716 | 1 | 1.393 | 0.82 | 0.89 |
| Se2–O14 | 1.723 | 1 | 1.373 | 0.83 | 0.90 |
| Se3–O22 | 1.748 | 1 | 1.312 | 0.84 | 0.91 |
| Se3–O24 | 1.752 | 1 | 1.298 | 0.84 | 0.91 |
| Se1–O7 | 1.762 | 1 | 1.266 | 0.85 | 0.92 |
| Se2–O13 | 1.771 | 1 | 1.243 | 0.85 | 0.92 |
| Si1–O23 | 1.579 | 1 | 1.221 | 0.66 | 0.92 |
| Si4–O10 | 1.599 | 1 | 1.177 | 0.67 | 0.93 |
| Si3–O1 | 1.606 | 1 | 1.149 | 0.67 | 0.93 |
| Si1–O19 | 1.609 | 1 | 1.134 | 0.68 | 0.93 |
| Si2–O4 | 1.613 | 1 | 1.129 | 0.68 | 0.94 |
| Si3–O2 | 1.618 | 1 | 1.056 | 0.68 | 0.94 |
| Si3–O5 | 1.627 | 1 | 1.040 | 0.68 | 0.94 |
| Si5–O16 | 1.631 | 1 | 1.077 | 0.67 | 0.96 |
| Si5–O18 | 1.632 | 1 | 1.081 | 0.67 | 0.96 |
| Si2–O3 | 1.635 | 1 | 1.069 | 0.67 | 0.96 |
| Si2–O5 | 1.635 | 1 | 1.018 | 0.67 | 0.96 |
| Si4–O9 | 1.637 | 1 | 1.052 | 0.67 | 0.97 |
| Si5–O15 | 1.637 | 1 | 1.062 | 0.67 | 0.97 |
| Si4–O20 | 1.640 | 1 | 1.020 | 0.67 | 0.97 |
| Si5–O2 | 1.646 | 1 | 0.971 | 0.67 | 0.97 |
| Si2–O6 | 1.651 | 1 | 0.990 | 0.68 | 0.97 |
| Si3–O12 | 1.654 | 1 | 0.975 | 0.68 | 0.98 |
| Si4–O12 | 1.654 | 1 | 0.973 | 0.68 | 0.98 |
| Si1–O6 | 1.663 | 1 | 0.960 | 0.68 | 0.98 |
| Si1–O20 | 1.682 | 1 | 0.908 | 0.69 | 0.99 |
| Cu3–O19 | 1.798 | 1 | 0.885 | 0.88 | 0.92 |
| Cu3–O1 | 1.823 | 1 | 0.837 | 0.89 | 0.93 |
| Cu2–O9 | 1.843 | 1 | 0.782 | 0.90 | 0.94 |
| Cu8–O22 | 1.848 | 1 | 0.778 | 0.91 | 0.94 |
| Cu2–O4 | 1.849 | 1 | 0.775 | 0.91 | 0.94 |
| Cu6–O13 | 1.853 | 1 | 0.763 | 0.91 | 0.95 |
| Cu8–O15 | 1.858 | 1 | 0.769 | 0.91 | 0.95 |
| Cu6–O16 | 1.859 | 1 | 0.763 | 0.91 | 0.95 |
| Cu4–O24 | 1.864 | 1 | 0.751 | 0.91 | 0.95 |
| Cu4–O7 | 1.876 | 1 | 0.727 | 0.92 | 0.96 |
| Cu5–O18 | 1.894 | 1 | 0.706 | 0.93 | 0.97 |
| Cu5–O14 | 1.907 | 1 | 0.672 | 0.93 | 0.97 |
| Cu7–O3 | 1.912 | 1 | 0.681 | 0.94 | 0.98 |
| Cu7–O13 | 1.933 | 1 | 0.651 | 0.95 | 0.99 |
| Cu1–O9 | 1.978 | 1 | 0.562 | 0.97 | 1.01 |
| Cu1–O23 | 2.030 | 1 | 0.503 | 0.99 | 1.04 |
| Cu1–O3 | 2.045 | 1 | 0.490 | 1.00 | 1.04 |
| Cu1–Cu7 | 2.535 | 1 | 0.245 | 1.27 | 1.27 |
| Cu5–Cu6 | 2.550 | 1 | 0.261 | 1.27 | 1.27 |
| Cu4–Cu5 | 2.605 | 1 | 0.213 | 1.30 | 1.30 |
| Cu5–Cu8 | 2.607 | 1 | 0.222 | 1.30 | 1.30 |
| Cu6–Cu7 | 2.665 | 1 | 0.215 | 1.36 | 1.31 |
| Cu1–Cu4 | 2.705 | 1 | 0.195 | 1.35 | 1.35 |
| Cu4–Cu7 | 2.729 | 1 | 0.185 | 1.36 | 1.36 |
| Cu5–Cu7 | 3.038 | 1 | 0.122 | 1.52 | 1.52 |
| Sr3–O1 | 2.404 | 1 | 0.292 | 1.25 | 1.15 |
| Sr2–O23 | 2.411 | 1 | 0.290 | 1.25 | 1.16 |
| Sr1–O16 | 2.473 | 1 | 0.254 | 1.29 | 1.19 |
| Sr4–O19 | 2.479 | 1 | 0.253 | 1.29 | 1.19 |
| Sr4–O21 | 2.486 | 1 | 0.241 | 1.29 | 1.19 |
| Sr4–O11 | 2.491 | 1 | 0.237 | 1.30 | 1.20 |
| Sr3–O17 | 2.516 | 1 | 0.216 | 1.31 | 1.21 |
| Sr1–O21 | 2.520 | 1 | 0.233 | 1.31 | 1.21 |
| Sr3–O15 | 2.528 | 1 | 0.227 | 1.31 | 1.21 |
| Sr2–O14 | 2.554 | 1 | 0.205 | 1.33 | 1.23 |
| Sr1–O8 | 2.558 | 1 | 0.216 | 1.33 | 1.23 |
| Sr2–O8 | 2.563 | 1 | 0.210 | 1.33 | 1.23 |
| Sr3–O6 | 2.568 | 1 | 0.200 | 1.34 | 1.23 |
| Sr1–O10 | 2.580 | 1 | 0.208 | 1.34 | 1.24 |
| Sr1–O11 | 2.599 | 1 | 0.197 | 1.35 | 1.25 |
| Sr3–O9 | 2.602 | 1 | 0.192 | 1.35 | 1.25 |
| Sr4–O18 | 2.609 | 1 | 0.186 | 1.36 | 1.25 |
| Sr3–O20 | 2.610 | 1 | 0.179 | 1.36 | 1.25 |
| Sr4–O10 | 2.634 | 1 | 0.179 | 1.37 | 1.26 |
| Sr3–O10 | 2.641 | 1 | 0.181 | 1.37 | 1.27 |
| Sr2–O24 | 2.651 | 1 | 0.166 | 1.38 | 1.27 |
| Sr2–O4 | 2.663 | 1 | 0.161 | 1.38 | 1.28 |
| Sr2–O22 | 2.724 | 1 | 0.140 | 1.42 | 1.31 |
| Sr1–O12 | 2.734 | 1 | 0.138 | 1.42 | 1.31 |
| Sr2–O7 | 2.735 | 1 | 0.139 | 1.42 | 1.31 |
| Sr4–O15 | 2.744 | 1 | 0.142 | 1.43 | 1.32 |
| Sr2–O3 | 2.757 | 1 | 0.130 | 1.43 | 1.32 |
| Sr1–O22 | 2.761 | 1 | 0.136 | 1.41 | 1.35 |
| Sr4–O16 | 2.890 | 1 | 0.103 | 1.47 | 1.42 |
| Sr1–Cu3 | 3.570 | 1 | 0.040 | 1.71 | 1.86 |

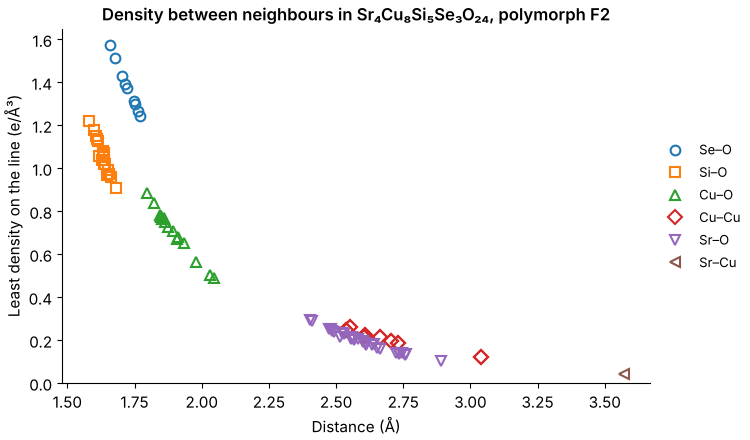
The least electron density on the straight line between each pair of neighbours, against their distance.

This is the density in e/Å³ along the densest contact of each pair of elements, against the share of the way from the first atom to the second.

| Share | Se–O, 1.66 Å | Si–O, 1.58 Å | Cu–O, 1.80 Å | Cu–Cu, 2.55 Å | Sr–O, 2.40 Å | Sr–Cu, 3.57 Å |
| --- | --- | --- | --- | --- | --- | --- |
| 0.15 | 80.7 | 37.8 | 43 | 20.9 | 20.4 | 4.18 |
| 0.20 | 36.2 | 16.2 | 24.4 | 7.41 | 5.65 | 2.12 |
| 0.25 | 14.2 | 6.56 | 11.6 | 2.71 | 3.15 | 0.974 |
| 0.30 | 5.74 | 2.85 | 5.29 | 1.16 | 1.99 | 0.402 |
| 0.35 | 2.83 | 1.58 | 2.52 | 0.603 | 1.19 | 0.162 |
| 0.40 | 1.88 | 1.24 | 1.38 | 0.375 | 0.684 | 0.0731 |
| 0.45 | 1.6 | 1.26 | 0.965 | 0.284 | 0.413 | 0.0443 |
| 0.50 | 1.59 | 1.46 | 0.888 | 0.261 | 0.302 | 0.0409 |
| 0.55 | 1.74 | 1.78 | 1.02 | 0.284 | 0.307 | 0.0512 |
| 0.60 | 2.03 | 2.24 | 1.33 | 0.375 | 0.413 | 0.0772 |
| 0.65 | 2.5 | 2.87 | 1.85 | 0.601 | 0.652 | 0.132 |
| 0.70 | 3.18 | 3.73 | 2.64 | 1.16 | 1.12 | 0.247 |
| 0.75 | 4.09 | 4.81 | 3.78 | 2.7 | 1.95 | 0.558 |
| 0.80 | 5.2 | 6.09 | 5.24 | 7.38 | 3.37 | 1.58 |
| 0.85 | 7.12 | 8.53 | 7.18 | 20.9 | 5.49 | 5.98 |

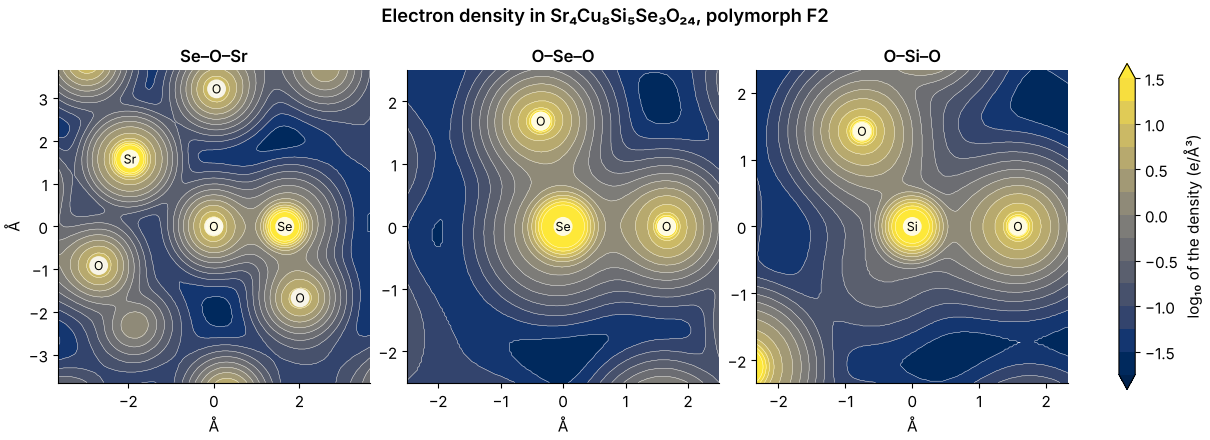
The density of all electrons in planes through Se–O–Sr, O–Se–O and O–Si–O, with contours a quarter of a decade apart. Atoms within 0.35 Å of a plane are labelled.

The electron localisation function, ELF, is near 1 where electrons pair, 0.5 in a uniform gas, and near 0 between closed shells. It was found from the smooth valence orbitals on a grid of 42×50×70 points, so it is only qualitative near a nucleus, and means nothing inside the cores. These are its values along the same lines.

| Share | Se–O | Si–O | Cu–O | Cu–Cu | Sr–O | Sr–Cu |
| --- | --- | --- | --- | --- | --- | --- |
| 0.25 | 0.61 | 0.37 | 0.02 | 0.22 | 0.87 | 0.86 |
| 0.30 | 0.66 | 0.56 | 0.05 | 0.26 | 0.87 | 0.72 |
| 0.35 | 0.71 | 0.70 | 0.09 | 0.24 | 0.81 | 0.33 |
| 0.40 | 0.74 | 0.77 | 0.12 | 0.22 | 0.60 | 0.06 |
| 0.45 | 0.75 | 0.81 | 0.16 | 0.21 | 0.24 | 0.02 |
| 0.50 | 0.76 | 0.84 | 0.27 | 0.21 | 0.09 | 0.03 |
| 0.55 | 0.77 | 0.85 | 0.52 | 0.21 | 0.14 | 0.09 |
| 0.60 | 0.78 | 0.85 | 0.74 | 0.22 | 0.37 | 0.19 |
| 0.65 | 0.77 | 0.83 | 0.83 | 0.24 | 0.69 | 0.25 |
| 0.70 | 0.73 | 0.80 | 0.83 | 0.26 | 0.84 | 0.25 |
| 0.75 | 0.65 | 0.72 | 0.80 | 0.21 | 0.87 | 0.26 |

| Pair | Mean ELF where the density is least |
| --- | --- |
| Se–O | 0.75 |
| Si–O | 0.80 |
| Cu–O | 0.20 |
| Cu–Cu | 0.17 |
| Sr–O | 0.06 |
| Sr–Cu | 0.02 |

Only the outer shell of Si counts in this ELF, which raises it beside that element even where a bond is ionic. A high value there doesn't show covalent bonding.

Its maxima above 0.6 that lie over 0.45 Å from every nucleus mark bonding pairs, lone pairs, or the closed outer shell of an anion or a cation. One this close to a heavy atom can lie inside its core. In a void with almost no density the function is unreliable. Those over 0.5 Å beyond the nearest atom's covalent radius aren't listed. This is the highest beside each site.

| Nearest site | ELF | Fractional position | Distance (Å) | Next nearest | Its distance (Å) |
| --- | --- | --- | --- | --- | --- |
| Se1 | 0.98 | 0.310 0.420 0.371 | 0.81 | O8 | 2.23 |
| Se3 | 0.98 | 0.595 0.140 0.214 | 0.79 | O21 | 2.15 |
| Se2 | 0.98 | 0.333 0.580 0.557 | 0.77 | O17 | 2.15 |
| Sr2 | 0.90 | 0.976 0.180 0.471 | 0.73 | O23 | 2.10 |
| Sr4 | 0.90 | 0.952 0.900 0.029 | 0.69 | O21 | 2.17 |
| Sr1 | 0.90 | 0.048 0.260 0.143 | 0.71 | O16 | 2.11 |
| Sr3 | 0.90 | 0.619 0.760 0.829 | 0.72 | O6 | 2.29 |
| O13 | 0.89 | 0.238 0.880 0.486 | 0.65 | Se2 | 2.06 |
| O7 | 0.89 | 0.952 0.500 0.400 | 0.57 | Se1 | 1.97 |
| O22 | 0.89 | 0.690 0.360 0.286 | 0.59 | Se3 | 2.03 |
| O14 | 0.89 | 0.548 0.480 0.414 | 0.61 | Se2 | 1.96 |
| O24 | 0.88 | 0.857 0.080 0.371 | 0.63 | Se3 | 1.97 |
| O3 | 0.88 | 0.619 0.160 0.514 | 0.60 | Si2 | 1.97 |
| O21 | 0.88 | 0.810 0.100 0.071 | 0.63 | Se3 | 1.92 |
| O8 | 0.88 | 0.167 0.200 0.371 | 0.65 | Se1 | 1.99 |
| O17 | 0.88 | 0.548 0.640 0.671 | 0.58 | Se2 | 1.97 |
| O20 | 0.88 | 0.310 0.700 0.814 | 0.61 | Si1 | 2.00 |
| O11 | 0.87 | 0.214 0.600 0.171 | 0.59 | Se1 | 1.97 |
| O6 | 0.87 | 0.429 0.920 0.743 | 0.61 | Si1 | 1.94 |
| O15 | 0.87 | 0.357 0.780 0.000 | 0.61 | Si5 | 1.99 |
| O19 | 0.87 | 0.143 0.020 0.900 | 0.59 | Si1 | 1.93 |
| O4 | 0.87 | 0.143 0.260 0.529 | 0.66 | Si2 | 2.00 |
| O12 | 0.87 | 0.167 0.360 0.900 | 0.59 | Si4 | 1.86 |
| O9 | 0.87 | 0.857 0.640 0.729 | 0.59 | Si4 | 1.95 |
| O18 | 0.87 | 0.762 0.820 0.129 | 0.56 | Si5 | 1.98 |
| O16 | 0.87 | 0.214 0.100 0.114 | 0.62 | Sr1 | 1.86 |
| O1 | 0.87 | 0.595 0.420 0.914 | 0.60 | Si3 | 2.05 |
| O5 | 0.87 | 0.476 0.320 0.686 | 0.58 | Si2 | 1.86 |
| O23 | 0.87 | 0.929 0.100 0.629 | 0.64 | Si1 | 1.96 |
| O10 | 0.86 | 0.905 0.700 0.971 | 0.59 | Si4 | 2.06 |
| O2 | 0.86 | 0.595 0.040 0.929 | 0.60 | Si3 | 1.83 |

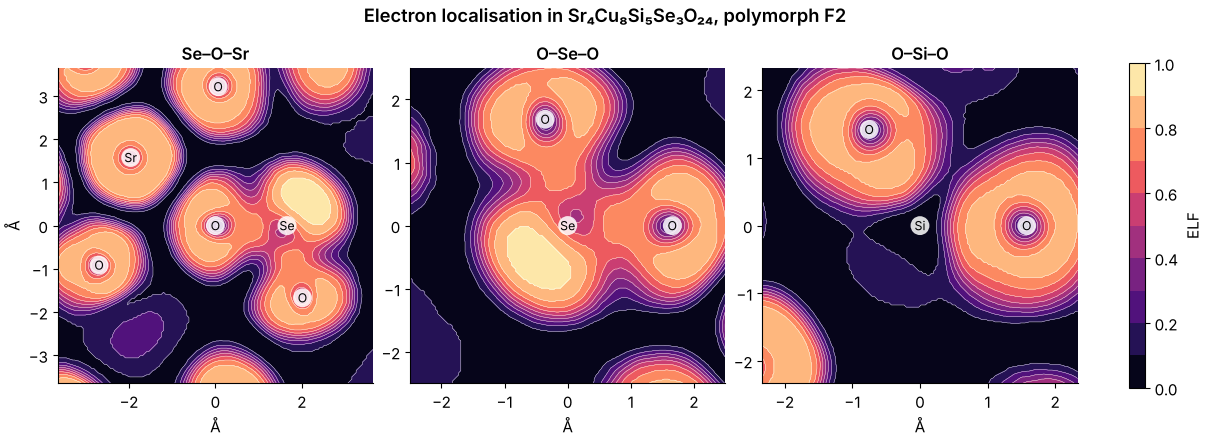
The electron localisation function of the valence electrons in planes through Se–O–Sr, O–Se–O and O–Si–O. Atoms within 0.35 Å of a plane are labelled, and values inside their cores mean nothing. Any specks or ragged edges where the density is low are numerical noise.

VASP averages an electron's electrostatic energy in the smooth density over a small sphere round each nucleus. Between atoms of one element, a lower energy tends to bind the core electrons more tightly. It isn't a core level, which also feels exchange and correlation, and the true shape of the atom's own shells inside its sphere. So calculated core levels can split by more or less. These are VASP's values in eV, with the atoms in order of atomic number.

```
 average (electrostatic) potential at core
       1-120.1940       2-120.9326       3-120.6487       4-120.1198       5-121.0213
       6-121.0839       7-120.9366       8-120.4158       9-121.0186      10-119.7358
      11-120.4937      12-121.4184      13-121.2978      14-120.7794      15-120.0538
      16-120.0868      17-120.2833      18-119.9058      19-120.0369      20-121.2482
      21-120.5410      22-121.1015      23-119.4539      24-121.1487      25 -88.3449
      26 -88.6749      27 -88.9193      28 -88.8059      29 -88.2093      30 -59.4011
      31 -59.6403      32 -59.5579      33 -60.1840      34 -59.8091      35 -59.7630
      36 -59.7281      37 -59.7331      38 -61.5982      39 -61.6056      40 -61.8861
      41 -60.8967      42 -60.5108      43 -60.4966      44 -60.6085
```

| Site | Energy at the core (eV) | Below the element's mean (eV) | Madelung potential of the Bader charges (V) | Of the nominal charges (V) |
| --- | --- | --- | --- | --- |
| Sr1 | -60.897 | +0.27 | -16.13 | -21.74 |
| Sr2 | -60.511 | -0.12 | -17.27 | -22.67 |
| Sr3 | -60.497 | -0.13 | -16.18 | -21.38 |
| Sr4 | -60.608 | -0.02 | -16.45 | -22.10 |
| Si1 | -88.345 | -0.25 | -37.31 | -47.71 |
| Si2 | -88.675 | +0.08 | -36.52 | -45.26 |
| Si3 | -88.919 | +0.33 | -37.72 | -46.93 |
| Si4 | -88.806 | +0.22 | -36.59 | -46.52 |
| Si5 | -88.209 | -0.38 | -37.62 | -48.53 |
| Cu1 | -59.401 | -0.33 | -9.91 | -14.11 |
| Cu2 | -59.640 | -0.09 | -8.17 | -11.18 |
| Cu3 | -59.558 | -0.17 | -9.57 | -15.50 |
| Cu4 | -60.184 | +0.46 | -7.92 | -12.34 |
| Cu5 | -59.809 | +0.08 | -8.85 | -13.55 |
| Cu6 | -59.763 | +0.04 | -9.44 | -14.41 |
| Cu7 | -59.728 | 0.00 | -7.67 | -11.23 |
| Cu8 | -59.733 | +0.01 | -9.36 | -14.81 |
| Se1 | -61.598 | -0.10 | -22.02 | -40.45 |
| Se2 | -61.606 | -0.09 | -20.83 | -39.19 |
| Se3 | -61.886 | +0.19 | -21.82 | -41.38 |
| O1 | -120.194 | -0.39 | +19.20 | +24.65 |
| O2 | -120.933 | +0.35 | +25.58 | +30.42 |
| O3 | -120.649 | +0.07 | +18.92 | +26.21 |
| O4 | -120.120 | -0.46 | +20.74 | +28.77 |
| O5 | -121.021 | +0.44 | +26.85 | +33.57 |
| O6 | -121.084 | +0.50 | +25.80 | +30.96 |
| O7 | -120.937 | +0.36 | +11.55 | +22.89 |
| O8 | -120.416 | -0.17 | +12.18 | +22.23 |
| O9 | -121.019 | +0.44 | +20.12 | +26.80 |
| O10 | -119.736 | -0.85 | +20.94 | +24.37 |
| O11 | -120.494 | -0.09 | +13.45 | +23.77 |
| O12 | -121.418 | +0.84 | +26.32 | +31.63 |
| O13 | -121.298 | +0.72 | +12.06 | +24.35 |
| O14 | -120.779 | +0.20 | +12.98 | +25.19 |
| O15 | -120.054 | -0.53 | +18.87 | +23.32 |
| O16 | -120.087 | -0.49 | +19.29 | +24.18 |
| O17 | -120.283 | -0.30 | +12.02 | +23.53 |
| O18 | -119.906 | -0.68 | +19.10 | +25.34 |
| O19 | -120.037 | -0.54 | +19.35 | +24.27 |
| O20 | -121.248 | +0.67 | +25.79 | +30.83 |
| O21 | -120.541 | -0.04 | +12.15 | +21.85 |
| O22 | -121.102 | +0.52 | +12.01 | +22.35 |
| O23 | -119.454 | -1.13 | +20.09 | +24.96 |
| O24 | -121.149 | +0.57 | +11.18 | +22.17 |

The Madelung potentials are Ewald sums over point charges at the other nuclei. A higher one binds electrons more tightly, but it leaves out the atom's own charge and the shapes of its neighbours, so it need not follow small shifts. Their energy, E = ½ Σ qV, is -17.17 eV per atom with the Bader charges and -33.45 with the nominal ones.

## Thermal expansion and heat capacity of polymorph F2

The phonons here are calculated in the learned interatomic potential that was used for the structure search.

A harmonic crystal doesn't expand. A real one does because its frequencies change with strain, so that straining it can lower the phonons' free energy at the cost of some elastic energy. Two routes are taken. The first expands to first order about the static structure, which gives every direction. The second finds the least of the free energy over several volumes, which also gives the bulk modulus against temperature, but it keeps the static shape of the cell at each volume. Neither includes the change of frequency that the phonons' own amplitudes bring.

Polymorph F2's values are those of ordering F2-1 (P1, 44 atoms) alone. It stands for 100% of the weight at 300 K, which is its own and that of any other orderings that weren't calculated and are assigned to it. It is periodic, so disorder among the sites isn't included.

### Polymorph F2

The ordering (P1, 44 atoms) was taken from DFT and relaxed again in the learned potential, since phonons need a structure at rest in the forces that are used. Its volume went from 13.853 to 14.365 Å³ per atom, a change of 3.7%, and the furthest that an atom moved within the cell was 0.482 Å. The conventional cell is then a = 7.140, b = 8.253 and c = 11.805 Å, with α = 74.3°, β = 87.9° and γ = 71.0°.

The force constants come from moving each of the 44 atoms of the primitive cell by ±0.02 Å along three axes, in a supercell of 3080 atoms whose shortest repeat is 36.7 Å. On a mesh of 8×8×6 wave vectors, which avoids Γ, the frequencies reach 34.27 THz and average 11.63 THz. The lowest is 0.21 THz, so none is imaginary.

The mesh's modes are spread as follows, per atom of the crystal. Each mode is divided among the elements by their shares of its kinetic energy.

| Frequency (THz) | All | O | Si | Cu | Se | Sr |
| --- | --- | --- | --- | --- | --- | --- |
| 0.00 to 1.14 | 0.0402 | 0.0093 | 0.0020 | 0.0129 | 0.0082 | 0.0078 |
| 1.14 to 2.28 | 0.2467 | 0.0581 | 0.0096 | 0.1054 | 0.0372 | 0.0364 |
| 2.28 to 3.43 | 0.3385 | 0.0699 | 0.0089 | 0.1621 | 0.0266 | 0.0710 |
| 3.43 to 4.57 | 0.3050 | 0.0756 | 0.0091 | 0.1191 | 0.0313 | 0.0700 |
| 4.57 to 5.71 | 0.2346 | 0.0951 | 0.0155 | 0.0481 | 0.0219 | 0.0540 |
| 5.71 to 6.85 | 0.1520 | 0.0940 | 0.0131 | 0.0153 | 0.0091 | 0.0205 |
| 6.85 to 8.00 | 0.1166 | 0.0756 | 0.0127 | 0.0120 | 0.0088 | 0.0075 |
| 8.00 to 9.14 | 0.1080 | 0.0759 | 0.0108 | 0.0135 | 0.0060 | 0.0017 |
| 9.14 to 10.28 | 0.0935 | 0.0682 | 0.0139 | 0.0081 | 0.0022 | 0.0011 |
| 10.28 to 11.42 | 0.0878 | 0.0638 | 0.0103 | 0.0071 | 0.0061 | 0.0005 |
| 11.42 to 12.57 | 0.1067 | 0.0800 | 0.0157 | 0.0048 | 0.0057 | 0.0005 |
| 12.57 to 13.71 | 0.1258 | 0.0991 | 0.0202 | 0.0025 | 0.0035 | 0.0007 |
| 13.71 to 14.85 | 0.1127 | 0.0915 | 0.0136 | 0.0036 | 0.0034 | 0.0005 |
| 14.85 to 15.99 | 0.0640 | 0.0508 | 0.0067 | 0.0031 | 0.0033 | 0.0001 |
| 15.99 to 17.14 | 0.0726 | 0.0582 | 0.0063 | 0.0071 | 0.0009 | 0.0001 |
| 17.14 to 18.28 | 0.1016 | 0.0785 | 0.0093 | 0.0108 | 0.0029 | 0.0001 |
| 18.28 to 19.42 | 0.0533 | 0.0385 | 0.0084 | 0.0057 | 0.0006 | 0.0001 |
| 19.42 to 20.56 | 0.0182 | 0.0105 | 0.0069 | 0.0007 | 0.0001 | 0.0000 |
| 20.56 to 21.70 | 0.0794 | 0.0573 | 0.0147 | 0.0018 | 0.0055 | 0.0000 |
| 21.70 to 22.85 | 0.0842 | 0.0585 | 0.0175 | 0.0008 | 0.0073 | 0.0000 |
| 22.85 to 23.99 | 0.0495 | 0.0354 | 0.0086 | 0.0003 | 0.0051 | 0.0000 |
| 23.99 to 25.13 | 0.0227 | 0.0203 | 0.0000 | 0.0001 | 0.0022 | 0.0000 |
| 25.13 to 26.27 | 0.0285 | 0.0239 | 0.0017 | 0.0001 | 0.0028 | 0.0000 |
| 26.27 to 27.42 | 0.0624 | 0.0446 | 0.0162 | 0.0001 | 0.0014 | 0.0000 |
| 27.42 to 28.56 | 0.0909 | 0.0619 | 0.0270 | 0.0001 | 0.0019 | 0.0000 |
| 28.56 to 29.70 | 0.0682 | 0.0444 | 0.0236 | 0.0001 | 0.0001 | 0.0000 |
| 29.70 to 30.84 | 0.0473 | 0.0330 | 0.0143 | 0.0000 | 0.0000 | 0.0000 |
| 30.84 to 31.99 | 0.0208 | 0.0150 | 0.0057 | 0.0001 | 0.0000 | 0.0000 |
| 31.99 to 33.13 | 0.0429 | 0.0290 | 0.0138 | 0.0000 | 0.0000 | 0.0000 |
| 33.13 to 34.27 | 0.0253 | 0.0203 | 0.0050 | 0.0000 | 0.0000 | 0.0000 |

#### Heat capacity and entropy

With x = hν/kT, a mode adds k·x²eˣ/(eˣ − 1)² to the heat capacity, k[x/(eˣ − 1) − ln(1 − e⁻ˣ)] to the entropy, and hν/2 + kT ln(1 − e⁻ˣ) to the free energy. These are averaged over the mesh, and given per atom. The mean square frequency is 218.69 THz², which corresponds to a Debye temperature of (h/k)·√(5⟨ν²⟩/3) = 916 K.

| T (K) | Free energy (meV) | Energy (meV) | Entropy (k) | Cv (k) | Cv (J/(g K)) |
| --- | --- | --- | --- | --- | --- |
| 0 | 72.18 | 72.18 | 0.0000 | 0.0000 | 0.0000 |
| 30 | 72.09 | 72.40 | 0.1193 | 0.2700 | 0.0610 |
| 40 | 71.95 | 72.70 | 0.2192 | 0.4320 | 0.0976 |
| 50 | 71.71 | 73.14 | 0.3323 | 0.5852 | 0.1321 |
| 75 | 70.67 | 74.76 | 0.6329 | 0.9039 | 0.2041 |
| 100 | 68.99 | 76.98 | 0.9279 | 1.1494 | 0.2595 |
| 125 | 66.68 | 79.68 | 1.2066 | 1.3498 | 0.3048 |
| 150 | 63.80 | 82.78 | 1.4681 | 1.5206 | 0.3434 |
| 200 | 56.43 | 89.96 | 1.9458 | 1.8018 | 0.4068 |
| 250 | 47.11 | 98.22 | 2.3726 | 2.0234 | 0.4569 |
| 300 | 36.04 | 107.33 | 2.7576 | 2.1990 | 0.4965 |
| 350 | 23.39 | 117.12 | 3.1075 | 2.3379 | 0.5279 |
| 400 | 9.31 | 127.44 | 3.4271 | 2.4476 | 0.5527 |
| 450 | −6.10 | 138.18 | 3.7206 | 2.5348 | 0.5724 |
| 500 | −22.72 | 149.25 | 3.9914 | 2.6044 | 0.5881 |
| 600 | −59.26 | 172.16 | 4.4759 | 2.7061 | 0.6110 |
| 700 | −99.69 | 195.80 | 4.8985 | 2.7746 | 0.6265 |
| 800 | −143.54 | 219.92 | 5.2723 | 2.8223 | 0.6373 |
| 900 | −190.44 | 244.40 | 5.6068 | 2.8567 | 0.6450 |
| 1000 | −240.08 | 269.13 | 5.9092 | 2.8822 | 0.6508 |

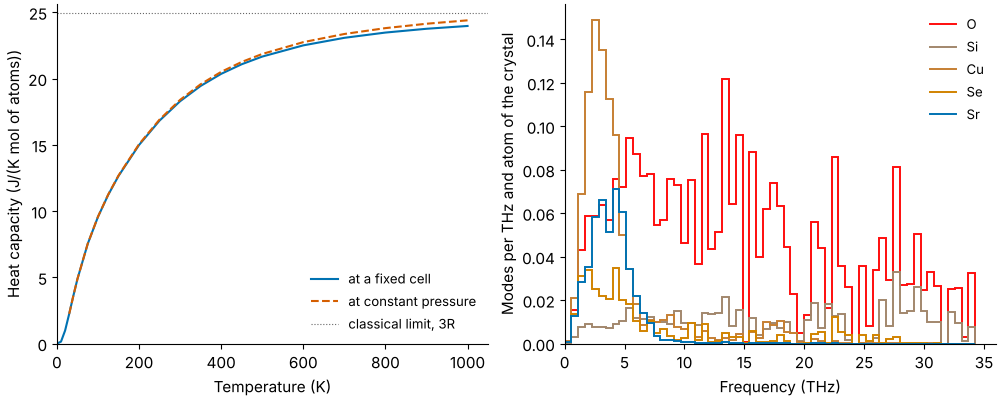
The lattice's heat capacity in F2 (left), and the density of the phonons from which it comes, divided among the elements by their shares of each mode's kinetic energy (right).

#### Stiffness

The cell was strained by ±0.6% in each of the six Voigt directions, with shears as engineering strains, and its atoms were relaxed each time. x, y and z are the Cartesian axes in which the conventional cell's unit vectors are a = (1.000, 0.000, 0.000), b = (0.326, 0.945, 0.000), c = (0.036, 0.274, 0.961). Stresses are in GPa, and positive in tension.

| Strain | xx | yy | zz | yz | xz | xy | Energy (meV/atom) | Largest shift (Å) |
| --- | --- | --- | --- | --- | --- | --- | --- | --- |
| +xx | 0.318 | 0.178 | 0.096 | −0.024 | 0.031 | −0.020 | 0.089 | 0.029 |
| −xx | −0.345 | −0.187 | −0.105 | 0.024 | −0.028 | 0.021 | 0.094 | 0.028 |
| +yy | 0.178 | 0.577 | 0.217 | −0.045 | 0.013 | −0.028 | 0.158 | 0.031 |
| −yy | −0.189 | −0.593 | −0.228 | 0.047 | −0.011 | 0.026 | 0.161 | 0.029 |
| +zz | 0.097 | 0.214 | 0.431 | −0.040 | 0.017 | 0.000 | 0.120 | 0.027 |
| −zz | −0.105 | −0.228 | −0.451 | 0.043 | −0.018 | −0.003 | 0.121 | 0.027 |
| +yz | −0.025 | −0.046 | −0.043 | 0.138 | 0.008 | 0.009 | 0.040 | 0.025 |
| −yz | 0.022 | 0.045 | 0.041 | −0.138 | −0.009 | −0.009 | 0.040 | 0.025 |
| +xz | 0.029 | 0.012 | 0.018 | 0.008 | 0.078 | −0.013 | 0.024 | 0.015 |
| −xz | −0.031 | −0.013 | −0.018 | −0.008 | −0.077 | 0.012 | 0.024 | 0.015 |
| +xy | −0.021 | −0.027 | 0.000 | 0.010 | −0.013 | 0.151 | 0.044 | 0.010 |
| −xy | 0.021 | 0.026 | −0.002 | −0.009 | 0.012 | −0.152 | 0.041 | 0.010 |

Each column of the stiffness is the difference between two such stresses over 0.012. So C₁₁ = (0.318 − (−0.345))/0.012 = 55.3 GPa. Making the matrix symmetric and giving it the relaxed structure's symmetry changes no entry by more than 0.2 GPa.

| C (GPa) | xx | yy | zz | yz | xz | xy |
| --- | --- | --- | --- | --- | --- | --- |
| xx | 55.3 | 30.5 | 16.8 | −4.0 | 4.9 | −3.5 |
| yy | 30.5 | 97.5 | 37.0 | −7.6 | 2.1 | −4.5 |
| zz | 16.8 | 37.0 | 73.5 | −7.0 | 3.0 | 0.2 |
| yz | −4.0 | −7.6 | −7.0 | 23.0 | 1.4 | 1.5 |
| xz | 4.9 | 2.1 | 3.0 | 1.4 | 12.9 | −2.1 |
| xy | −3.5 | −4.5 | 0.2 | 1.5 | −2.1 | 25.3 |

Its least eigenvalue is 11.6 GPa, so it resists every strain. Its inverse is the compliance S, and one over the sum of S's upper left nine entries is the static bulk modulus under even pressure, 36.3 GPa.

#### Grüneisen parameters

The force constants were calculated again in each of the twelve strained cells. A mode with eigenvector e and angular frequency ω then has γᵢ = −⟨e|∂D/∂εᵢ|e⟩/(2ω²) = −∂ln ω/∂εᵢ, where D is the dynamical matrix, and its volume parameter is the mean of γ along x, y and z. The optical modes at Γ are these. Modes within 0.005 THz share their mean. No separate long-range electric term is added to the phonons, so the splitting of longitudinal from transverse optical modes is missing at Γ and rough near it.

| Mode | THz | Mostly | γ xx | γ yy | γ zz | γ volume |
| --- | --- | --- | --- | --- | --- | --- |
| 4 | 1.14 | Cu 40% | 2.52 | 0.24 | −0.14 | 0.87 |
| 5 | 1.48 | Cu 43% | −0.32 | −0.78 | 0.27 | −0.28 |
| 6 | 1.64 | Cu 40% | 1.68 | −0.58 | 0.66 | 0.59 |
| 7 | 1.70 | Cu 39% | 2.19 | 0.13 | 0.94 | 1.09 |
| 8 | 1.79 | Cu 53% | 1.49 | 0.37 | 0.26 | 0.71 |
| 9 | 1.92 | Cu 47% | 1.56 | 0.73 | 0.99 | 1.09 |
| 10 | 2.09 | Cu 44% | 0.18 | 0.28 | 0.27 | 0.24 |
| 11 | 2.10 | Cu 49% | 0.67 | 0.23 | 0.37 | 0.42 |
| 12 | 2.28 | Cu 49% | 1.18 | 2.33 | 1.68 | 1.73 |
| 13 | 2.38 | Cu 57% | 0.65 | 0.45 | 0.03 | 0.37 |
| 14 | 2.42 | Cu 30% | 0.63 | 0.52 | 1.61 | 0.92 |
| 15 | 2.44 | Cu 53% | 0.53 | −1.20 | −1.57 | −0.74 |
| 16 | 2.49 | Cu 49% | 2.21 | 0.82 | 1.74 | 1.59 |
| 17 | 2.56 | Cu 36% | 0.19 | −0.20 | −0.46 | −0.16 |
| 18 | 2.66 | Cu 45% | 2.03 | 0.27 | 0.68 | 0.99 |
| 19 | 2.73 | Cu 69% | 0.56 | 0.39 | 0.26 | 0.41 |
| 20 | 2.82 | Cu 53% | 0.72 | −0.12 | 0.15 | 0.25 |
| 21 | 2.85 | Cu 36% | 1.61 | 1.12 | 0.84 | 1.19 |
| 22 | 2.94 | Cu 49% | 0.19 | 0.20 | 0.81 | 0.40 |
| 23 | 3.00 | Sr 35% | 1.21 | 0.74 | 0.77 | 0.91 |
| 24 | 3.13 | Cu 53% | 0.14 | 0.48 | 0.42 | 0.35 |
| 25 | 3.14 | Cu 56% | 0.69 | 0.61 | 0.65 | 0.65 |
| 26 | 3.31 | Cu 48% | 0.50 | 0.29 | 0.93 | 0.57 |
| 27 | 3.34 | Cu 45% | 0.07 | 0.10 | 0.40 | 0.19 |
| 28 | 3.38 | Cu 50% | 0.15 | 0.24 | 0.57 | 0.32 |
| 29 | 3.46 | Cu 46% | 0.04 | 0.24 | 0.48 | 0.25 |
| 30 | 3.61 | Cu 54% | 0.26 | −0.01 | 0.21 | 0.16 |
| 31 | 3.67 | Cu 42% | 1.04 | 0.07 | 0.51 | 0.54 |
| 32 | 3.77 | Cu 49% | 0.68 | 0.88 | 0.53 | 0.70 |
| 33 | 3.88 | Cu 36% | 0.42 | 0.92 | 0.43 | 0.59 |
| 34 | 3.98 | Cu 37% | 0.60 | 0.59 | 0.06 | 0.42 |
| 35 | 4.05 | Sr 29% | 0.75 | 0.81 | 0.54 | 0.70 |
| 36 | 4.06 | Sr 39% | 0.15 | 0.80 | 1.90 | 0.95 |
| 37 | 4.12 | Cu 39% | 0.14 | 0.62 | 0.29 | 0.35 |
| 38 | 4.23 | Cu 34% | 0.64 | 0.67 | 0.73 | 0.68 |
| 39 | 4.34 | Cu 49% | 0.58 | 1.00 | 0.53 | 0.70 |
| 40 | 4.53 | Cu 36% | 0.43 | 0.56 | 1.68 | 0.89 |
| 41 | 4.57 | Cu 40% | 0.27 | 0.53 | 0.72 | 0.50 |
| 42 | 4.66 | O 41% | 1.01 | 1.00 | 0.95 | 0.99 |
| 43 | 4.77 | O 32% | 0.25 | 0.86 | 0.98 | 0.70 |
| 44 | 4.84 | O 37% | 0.41 | 0.82 | 0.55 | 0.59 |
| 45 | 4.99 | Sr 36% | 1.27 | 1.25 | 0.32 | 0.95 |
| 46 | 5.05 | O 32% | 0.52 | 0.98 | 0.87 | 0.79 |
| 47 | 5.14 | O 42% | 0.64 | 1.31 | 1.16 | 1.04 |
| 48 | 5.29 | O 45% | 0.34 | 0.92 | 1.50 | 0.92 |
| 49 | 5.36 | O 64% | 0.58 | 0.76 | 0.28 | 0.54 |
| 50 | 5.50 | O 50% | 1.41 | 0.78 | 1.04 | 1.08 |
| 51 | 5.59 | O 48% | 0.42 | 1.43 | 1.09 | 0.98 |
| 52 | 5.75 | O 48% | 0.11 | 0.70 | 0.56 | 0.46 |
| 53 | 5.93 | O 60% | 0.62 | 0.45 | 0.72 | 0.59 |
| 54 | 6.05 | O 66% | 0.94 | 1.74 | 1.43 | 1.37 |
| 55 | 6.09 | O 66% | 0.48 | 0.39 | 1.24 | 0.70 |
| 56 | 6.34 | O 57% | 0.30 | 0.87 | 1.41 | 0.86 |
| 57 | 6.52 | O 71% | 0.91 | 1.23 | 1.52 | 1.22 |
| 58 | 6.82 | O 66% | 2.04 | 1.03 | 1.10 | 1.39 |
| 59 | 6.94 | O 65% | 0.61 | 0.52 | 0.39 | 0.51 |
| 60 | 7.01 | O 67% | 0.67 | 1.49 | 0.86 | 1.01 |
| 61 | 7.24 | O 52% | 0.42 | 0.50 | 0.84 | 0.59 |
| 62 | 7.64 | O 71% | 0.60 | 1.29 | 0.83 | 0.91 |
| 63 | 7.91 | O 70% | 0.25 | 1.08 | 0.53 | 0.62 |
| 64 | 8.15 | O 60% | 0.62 | 0.84 | 0.93 | 0.79 |
| 65 | 8.24 | O 74% | 1.00 | 0.81 | 0.61 | 0.81 |
| 66 | 8.56 | O 65% | 0.40 | 1.26 | 0.52 | 0.73 |
| 67 | 8.85 | O 75% | −0.33 | 1.01 | 0.62 | 0.43 |
| 68 | 9.02 | O 76% | −0.25 | 0.84 | 0.43 | 0.34 |
| 69 | 9.17 | O 72% | 0.58 | 0.63 | 0.67 | 0.63 |
| 70 | 9.51 | O 86% | 0.31 | 0.54 | 0.55 | 0.46 |
| 71 | 9.71 | O 70% | 0.45 | 0.26 | 0.27 | 0.33 |
| 72 | 10.14 | O 64% | 0.14 | 0.69 | 0.46 | 0.43 |
| 73 | 10.41 | O 74% | −0.01 | −0.10 | 0.44 | 0.11 |
| 74 | 10.48 | O 70% | 0.29 | 0.48 | 0.70 | 0.49 |
| 75 | 10.70 | O 70% | 0.37 | 0.47 | 0.19 | 0.34 |
| 76 | 11.43 | O 86% | 0.22 | 0.58 | 0.35 | 0.38 |
| 77 | 11.58 | O 85% | 0.25 | 0.59 | 0.32 | 0.39 |
| 78 | 11.69 | O 74% | 0.02 | 0.22 | 0.44 | 0.23 |
| 79 | 11.90 | O 67% | −0.03 | 0.50 | 0.69 | 0.39 |
| 80 | 12.30 | O 67% | 0.29 | 0.41 | 0.30 | 0.33 |
| 81 | 12.65 | O 81% | 0.34 | 0.27 | 0.21 | 0.27 |
| 82 | 12.95 | O 69% | 0.18 | 0.26 | 0.23 | 0.22 |
| 83 | 13.04 | O 84% | −0.10 | 0.35 | 0.10 | 0.12 |
| 84 | 13.13 | O 78% | 0.10 | 0.21 | 0.14 | 0.15 |
| 85 | 13.42 | O 84% | 0.15 | 0.19 | 0.25 | 0.19 |
| 86 | 13.64 | O 73% | 0.25 | 0.52 | 0.37 | 0.38 |
| 87 | 13.75 | O 87% | 0.37 | 0.72 | 0.37 | 0.49 |
| 88 | 14.15 | O 84% | 0.00 | 1.34 | 0.37 | 0.57 |
| 89 | 14.38 | O 74% | 0.08 | 0.49 | 0.26 | 0.28 |
| 90 | 14.47 | O 81% | 0.09 | 0.57 | 0.51 | 0.39 |
| 91 | 14.65 | O 80% | 0.10 | 0.48 | 0.51 | 0.36 |
| 92 | 15.47 | O 82% | 0.35 | 0.45 | 0.13 | 0.31 |
| 93 | 15.70 | O 78% | 0.24 | 1.24 | 0.25 | 0.58 |
| 94 | 16.05 | O 76% | 0.01 | 0.61 | 0.15 | 0.26 |
| 95 | 16.37 | O 86% | −0.06 | 0.30 | 0.08 | 0.11 |
| 96 | 16.71 | O 81% | 0.07 | 0.44 | 0.97 | 0.49 |
| 97 | 16.78 | O 76% | 0.09 | 0.75 | 0.24 | 0.36 |
| 98 | 17.23 | O 81% | 0.19 | 0.24 | 0.15 | 0.19 |
| 99 | 17.37 | O 78% | −0.01 | 0.38 | −0.05 | 0.10 |
| 100 | 17.83 | O 75% | 0.04 | 0.54 | 0.00 | 0.19 |
| 101 | 17.99 | O 75% | −0.13 | 0.12 | 0.10 | 0.03 |
| 102 | 18.29 | O 79% | −0.01 | 0.25 | 0.22 | 0.15 |
| 103 | 18.31 | O 66% | 0.25 | 0.48 | 0.26 | 0.33 |
| 104 | 19.33 | O 72% | 0.32 | 0.65 | 0.17 | 0.38 |
| 105 | 20.52 | O 58% | 0.24 | 0.37 | 0.19 | 0.27 |
| 106 | 20.82 | O 79% | 0.03 | 0.18 | 0.45 | 0.22 |
| 107 | 20.99 | O 56% | 0.21 | 0.54 | 0.32 | 0.36 |
| 108 | 21.38 | O 84% | 0.07 | 0.25 | 0.10 | 0.14 |
| 109 | 21.63 | O 51% | 0.30 | 0.49 | 0.23 | 0.34 |
| 110 | 22.34 | O 82% | 0.00 | 0.24 | −0.23 | 0.00 |
| 111 | 22.70 | O 84% | 0.13 | 0.31 | 0.02 | 0.15 |
| 112 | 22.75 | O 79% | −0.11 | 0.10 | −0.10 | −0.04 |
| 113 | 22.96 | Si 52% | 0.15 | 0.30 | 0.14 | 0.20 |
| 114 | 23.38 | O 78% | 0.09 | 0.38 | 0.36 | 0.28 |
| 115 | 24.57 | O 90% | −0.10 | 0.09 | −0.18 | −0.06 |
| 116 | 25.70 | O 85% | 0.19 | 0.25 | 0.12 | 0.19 |
| 117 | 26.29 | O 78% | 0.19 | 0.23 | 0.31 | 0.25 |
| 118 | 26.49 | O 67% | 0.06 | 0.51 | 0.14 | 0.24 |
| 119 | 27.00 | O 73% | 0.10 | 0.23 | 0.44 | 0.25 |
| 120 | 27.42 | O 74% | 0.14 | 0.17 | 0.43 | 0.25 |
| 121 | 27.66 | O 65% | 0.18 | 0.29 | 0.31 | 0.26 |
| 122 | 27.84 | O 73% | 0.23 | 0.39 | 0.26 | 0.29 |
| 123 | 27.93 | O 60% | 0.27 | 0.38 | 0.38 | 0.34 |
| 124 | 28.93 | O 68% | 0.21 | 0.23 | 0.25 | 0.23 |
| 125 | 29.04 | O 61% | 0.11 | 0.27 | 0.12 | 0.17 |
| 126 | 29.55 | O 60% | 0.17 | 0.17 | 0.11 | 0.15 |
| 127 | 29.75 | O 66% | 0.04 | 0.25 | 0.16 | 0.15 |
| 128 | 30.44 | O 77% | 0.08 | 0.25 | 0.14 | 0.16 |
| 129 | 30.79 | O 74% | 0.27 | 0.31 | 0.16 | 0.25 |
| 130 | 32.07 | O 63% | 0.38 | 0.29 | 0.20 | 0.29 |
| 131 | 32.77 | O 73% | −0.04 | 0.12 | −0.06 | 0.01 |
| 132 | 33.88 | O 82% | −0.26 | 0.02 | 0.30 | 0.02 |

Over the whole mesh, with the branches numbered by frequency at each wave vector:

| Branch | Range (THz) | Mean γ | Its standard deviation | Heat capacity at 300 K (k) | Mostly |
| --- | --- | --- | --- | --- | --- |
| 1 | 0.21 to 1.11 | 0.24 | 1.04 | 0.998 | Cu 31% |
| 2 | 0.28 to 1.30 | 0.93 | 0.57 | 0.998 | Cu 34% |
| 3 | 0.43 to 1.41 | 0.76 | 0.83 | 0.997 | Cu 35% |
| 4 | 1.08 to 1.49 | 0.66 | 0.59 | 0.996 | Cu 37% |
| 5 | 1.31 to 1.60 | 0.73 | 0.56 | 0.995 | Cu 40% |
| 6 | 1.49 to 1.72 | 0.71 | 0.65 | 0.994 | Cu 42% |
| 7 | 1.59 to 1.83 | 0.73 | 0.47 | 0.994 | Cu 44% |
| 8 | 1.75 to 1.92 | 0.38 | 0.44 | 0.993 | Cu 45% |
| 9 | 1.83 to 2.06 | 0.50 | 0.46 | 0.992 | Cu 46% |
| 10 | 1.87 to 2.12 | 0.70 | 0.43 | 0.991 | Cu 45% |
| 11 | 1.97 to 2.22 | 0.80 | 0.40 | 0.991 | Cu 44% |
| 12 | 2.07 to 2.29 | 0.86 | 0.39 | 0.990 | Cu 47% |
| 13 | 2.18 to 2.36 | 0.77 | 0.35 | 0.989 | Cu 50% |
| 14 | 2.25 to 2.44 | 0.63 | 0.28 | 0.988 | Cu 50% |
| 15 | 2.38 to 2.50 | 0.58 | 0.27 | 0.987 | Cu 54% |
| 16 | 2.46 to 2.61 | 0.56 | 0.31 | 0.987 | Cu 53% |
| 17 | 2.50 to 2.67 | 0.51 | 0.28 | 0.986 | Cu 51% |
| 18 | 2.60 to 2.73 | 0.46 | 0.30 | 0.985 | Cu 49% |
| 19 | 2.68 to 2.80 | 0.51 | 0.31 | 0.984 | Cu 48% |
| 20 | 2.75 to 2.88 | 0.71 | 0.34 | 0.983 | Cu 43% |
| 21 | 2.80 to 2.97 | 0.66 | 0.29 | 0.982 | Cu 45% |
| 22 | 2.89 to 3.04 | 0.64 | 0.21 | 0.981 | Cu 45% |
| 23 | 3.00 to 3.13 | 0.48 | 0.20 | 0.980 | Cu 44% |
| 24 | 3.06 to 3.22 | 0.52 | 0.16 | 0.979 | Cu 44% |
| 25 | 3.09 to 3.27 | 0.44 | 0.20 | 0.978 | Cu 47% |
| 26 | 3.23 to 3.34 | 0.39 | 0.17 | 0.977 | Cu 49% |
| 27 | 3.28 to 3.43 | 0.37 | 0.15 | 0.976 | Cu 48% |
| 28 | 3.36 to 3.51 | 0.46 | 0.18 | 0.975 | Cu 48% |
| 29 | 3.44 to 3.59 | 0.29 | 0.15 | 0.974 | Cu 50% |
| 30 | 3.54 to 3.66 | 0.29 | 0.14 | 0.973 | Cu 48% |
| 31 | 3.61 to 3.74 | 0.38 | 0.15 | 0.972 | Cu 44% |
| 32 | 3.70 to 3.85 | 0.38 | 0.14 | 0.970 | Cu 47% |
| 33 | 3.80 to 3.95 | 0.60 | 0.15 | 0.968 | Cu 43% |
| 34 | 3.90 to 4.04 | 0.61 | 0.16 | 0.967 | Cu 39% |
| 35 | 3.99 to 4.12 | 0.61 | 0.18 | 0.966 | Cu 39% |
| 36 | 4.08 to 4.21 | 0.57 | 0.13 | 0.964 | Cu 36% |
| 37 | 4.13 to 4.32 | 0.65 | 0.16 | 0.963 | Cu 34% |
| 38 | 4.24 to 4.37 | 0.72 | 0.16 | 0.961 | Cu 34% |
| 39 | 4.33 to 4.45 | 0.70 | 0.13 | 0.960 | Cu 32% |
| 40 | 4.40 to 4.54 | 0.80 | 0.12 | 0.959 | Cu 31% |
| 41 | 4.47 to 4.59 | 0.87 | 0.14 | 0.957 | Sr 30% |
| 42 | 4.55 to 4.73 | 0.87 | 0.13 | 0.956 | O 30% |
| 43 | 4.66 to 4.82 | 0.80 | 0.20 | 0.954 | O 34% |
| 44 | 4.74 to 4.90 | 0.77 | 0.17 | 0.952 | O 34% |
| 45 | 4.82 to 5.02 | 0.85 | 0.14 | 0.950 | O 34% |
| 46 | 4.94 to 5.11 | 0.85 | 0.11 | 0.948 | O 36% |
| 47 | 5.06 to 5.28 | 0.87 | 0.11 | 0.945 | O 37% |
| 48 | 5.19 to 5.35 | 0.95 | 0.14 | 0.943 | O 45% |
| 49 | 5.30 to 5.52 | 0.89 | 0.12 | 0.940 | O 52% |
| 50 | 5.45 to 5.64 | 0.81 | 0.19 | 0.937 | O 50% |
| 51 | 5.51 to 5.75 | 0.72 | 0.17 | 0.935 | O 50% |
| 52 | 5.59 to 5.91 | 0.62 | 0.19 | 0.933 | O 51% |
| 53 | 5.80 to 6.02 | 0.71 | 0.14 | 0.929 | O 58% |
| 54 | 5.94 to 6.19 | 0.82 | 0.21 | 0.926 | O 61% |
| 55 | 6.07 to 6.28 | 1.04 | 0.16 | 0.923 | O 63% |
| 56 | 6.27 to 6.46 | 1.01 | 0.11 | 0.918 | O 67% |
| 57 | 6.48 to 6.70 | 1.17 | 0.16 | 0.912 | O 67% |
| 58 | 6.68 to 6.88 | 1.00 | 0.20 | 0.907 | O 64% |
| 59 | 6.82 to 7.06 | 0.81 | 0.18 | 0.903 | O 67% |
| 60 | 7.01 to 7.18 | 0.87 | 0.14 | 0.899 | O 65% |
| 61 | 7.15 to 7.37 | 0.81 | 0.09 | 0.895 | O 61% |
| 62 | 7.40 to 7.82 | 0.82 | 0.10 | 0.884 | O 65% |
| 63 | 7.82 to 8.02 | 0.75 | 0.18 | 0.877 | O 67% |
| 64 | 7.90 to 8.19 | 0.69 | 0.13 | 0.872 | O 66% |
| 65 | 8.16 to 8.38 | 0.66 | 0.14 | 0.866 | O 66% |
| 66 | 8.41 to 8.80 | 0.52 | 0.14 | 0.855 | O 67% |
| 67 | 8.81 to 8.90 | 0.44 | 0.02 | 0.848 | O 74% |
| 68 | 8.99 to 9.19 | 0.57 | 0.11 | 0.841 | O 79% |
| 69 | 9.18 to 9.42 | 0.54 | 0.14 | 0.835 | O 75% |
| 70 | 9.29 to 9.59 | 0.47 | 0.08 | 0.829 | O 73% |
| 71 | 9.55 to 9.97 | 0.45 | 0.08 | 0.819 | O 71% |
| 72 | 9.94 to 10.30 | 0.41 | 0.07 | 0.806 | O 71% |
| 73 | 10.34 to 10.51 | 0.23 | 0.08 | 0.797 | O 76% |
| 74 | 10.41 to 10.80 | 0.42 | 0.07 | 0.792 | O 70% |
| 75 | 10.68 to 11.01 | 0.30 | 0.05 | 0.783 | O 71% |
| 76 | 11.12 to 11.50 | 0.32 | 0.05 | 0.765 | O 75% |
| 77 | 11.51 to 11.65 | 0.32 | 0.04 | 0.757 | O 85% |
| 78 | 11.63 to 11.86 | 0.29 | 0.04 | 0.751 | O 73% |
| 79 | 11.81 to 12.01 | 0.38 | 0.04 | 0.746 | O 71% |
| 80 | 12.06 to 12.37 | 0.39 | 0.04 | 0.732 | O 70% |
| 81 | 12.39 to 12.70 | 0.32 | 0.06 | 0.722 | O 75% |
| 82 | 12.79 to 13.08 | 0.16 | 0.05 | 0.707 | O 74% |
| 83 | 13.06 to 13.23 | 0.21 | 0.07 | 0.700 | O 80% |
| 84 | 13.14 to 13.40 | 0.22 | 0.07 | 0.696 | O 80% |
| 85 | 13.37 to 13.49 | 0.21 | 0.05 | 0.690 | O 81% |
| 86 | 13.53 to 13.70 | 0.34 | 0.11 | 0.683 | O 80% |
| 87 | 13.69 to 13.87 | 0.42 | 0.09 | 0.677 | O 85% |
| 88 | 14.07 to 14.27 | 0.39 | 0.07 | 0.663 | O 80% |
| 89 | 14.28 to 14.51 | 0.43 | 0.07 | 0.655 | O 81% |
| 90 | 14.45 to 14.60 | 0.45 | 0.04 | 0.650 | O 85% |
| 91 | 14.63 to 14.74 | 0.34 | 0.03 | 0.644 | O 75% |
| 92 | 15.42 to 15.62 | 0.51 | 0.11 | 0.613 | O 78% |
| 93 | 15.62 to 15.74 | 0.40 | 0.10 | 0.607 | O 78% |
| 94 | 15.81 to 16.06 | 0.36 | 0.06 | 0.598 | O 82% |
| 95 | 16.30 to 16.47 | −0.01 | 0.05 | 0.582 | O 86% |
| 96 | 16.65 to 16.82 | 0.45 | 0.08 | 0.569 | O 78% |
| 97 | 16.79 to 16.98 | 0.32 | 0.08 | 0.563 | O 78% |
| 98 | 17.13 to 17.44 | 0.10 | 0.12 | 0.548 | O 81% |
| 99 | 17.37 to 17.62 | 0.17 | 0.16 | 0.541 | O 80% |
| 100 | 17.59 to 17.96 | 0.21 | 0.09 | 0.532 | O 76% |
| 101 | 17.94 to 18.17 | 0.22 | 0.14 | 0.521 | O 75% |
| 102 | 18.22 to 18.39 | 0.10 | 0.12 | 0.513 | O 75% |
| 103 | 18.36 to 18.76 | 0.29 | 0.04 | 0.503 | O 72% |
| 104 | 19.13 to 19.48 | 0.38 | 0.02 | 0.477 | O 70% |
| 105 | 20.50 to 20.63 | 0.31 | 0.02 | 0.435 | O 53% |
| 106 | 20.76 to 20.99 | 0.26 | 0.04 | 0.425 | O 76% |
| 107 | 20.97 to 21.31 | 0.28 | 0.02 | 0.418 | O 69% |
| 108 | 21.35 to 21.51 | 0.14 | 0.02 | 0.408 | O 82% |
| 109 | 21.64 to 22.02 | 0.34 | 0.01 | 0.395 | Si 51% |
| 110 | 22.27 to 22.52 | 0.04 | 0.03 | 0.378 | O 79% |
| 111 | 22.56 to 22.72 | 0.09 | 0.04 | 0.370 | O 75% |
| 112 | 22.69 to 22.97 | 0.12 | 0.04 | 0.366 | O 74% |
| 113 | 22.91 to 23.27 | 0.12 | 0.04 | 0.359 | O 63% |
| 114 | 23.38 to 23.54 | 0.24 | 0.02 | 0.347 | O 82% |
| 115 | 24.57 to 24.63 | −0.06 | 0.00 | 0.315 | O 90% |
| 116 | 25.68 to 25.85 | 0.20 | 0.00 | 0.286 | O 85% |
| 117 | 26.24 to 26.39 | 0.25 | 0.00 | 0.272 | O 77% |
| 118 | 26.51 to 26.65 | 0.25 | 0.01 | 0.265 | O 65% |
| 119 | 26.93 to 27.16 | 0.23 | 0.02 | 0.255 | O 74% |
| 120 | 27.42 to 27.51 | 0.23 | 0.02 | 0.244 | O 74% |
| 121 | 27.65 to 27.80 | 0.29 | 0.01 | 0.239 | O 65% |
| 122 | 27.83 to 28.03 | 0.31 | 0.02 | 0.234 | O 69% |
| 123 | 27.95 to 28.37 | 0.31 | 0.03 | 0.231 | O 65% |
| 124 | 28.91 to 29.14 | 0.20 | 0.01 | 0.212 | O 64% |
| 125 | 29.08 to 29.46 | 0.18 | 0.01 | 0.206 | O 66% |
| 126 | 29.43 to 29.68 | 0.17 | 0.01 | 0.201 | O 65% |
| 127 | 29.75 to 29.97 | 0.16 | 0.01 | 0.195 | O 62% |
| 128 | 30.45 to 30.69 | 0.18 | 0.02 | 0.182 | O 77% |
| 129 | 30.80 to 31.34 | 0.23 | 0.02 | 0.175 | O 72% |
| 130 | 32.08 to 32.27 | 0.28 | 0.02 | 0.156 | O 63% |
| 131 | 32.59 to 33.71 | 0.03 | 0.02 | 0.146 | O 73% |
| 132 | 33.81 to 34.27 | 0.03 | 0.01 | 0.130 | O 81% |

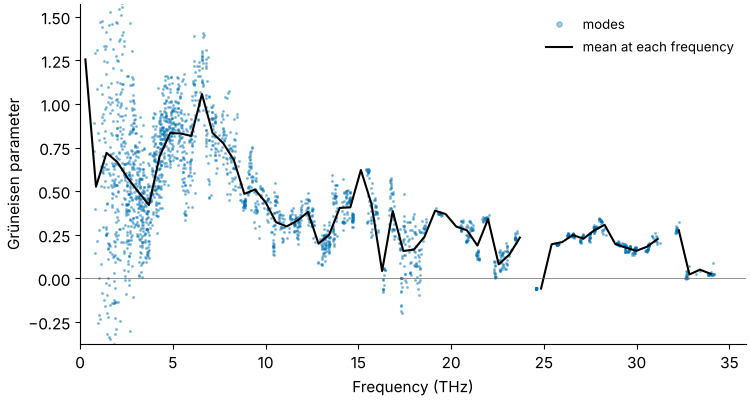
The volume Grüneisen parameters of 2,500 modes of F2 picked at random from the mesh, of which 26 lie outside the plot. A positive one softens as the crystal swells. Modes with a negative one hold 2.9% of the heat capacity at 300 K.

#### Expansion to first order

Warming at a fixed cell builds up a thermal pressure, positive in compression, whose slope with temperature is Σ c·γᵢ/V over the modes, where c is a mode's heat capacity. Letting the cell yield turns that into α = S·Σ c·γ/V. At 300 K, Cv = 2.1990 k per atom and V = 14.365 Å³ per atom, so Cv/V = 2.1136 MPa/K.

| Direction | γ, weighted by heat capacity | Thermal pressure's slope (MPa/K) | α (10⁻⁶/K) |
| --- | --- | --- | --- |
| xx | 0.540 | 1.142 | 17.16 |
| yy | 0.535 | 1.131 | 2.98 |
| zz | 0.567 | 1.199 | 12.44 |
| yz | 0.064 | 0.135 | 13.63 |
| xz | 0.024 | 0.050 | −6.62 |
| xy | 0.048 | 0.101 | 5.38 |

The first three add up to a volume coefficient of 32.6×10⁻⁶/K, and the shears are engineering strains. The tensor's principal values are −1.4, 15.1, 18.9×10⁻⁶/K. Zero-point motion alone swells the static cell by 0.57% in volume. The heat capacity at constant pressure adds T·V·α·C·α, which is 0.0125 k per atom at 300 K.

| T (K) | γ = αBV/Cv | α along a (10⁻⁶/K) | along b | along c | α volume | Volume over the static one (%) | Cp (J/(K mol of atoms)) |
| --- | --- | --- | --- | --- | --- | --- | --- |
| 30 | 0.904 | 5.92 | −0.03 | 2.98 | 6.46 | 0.580 | 2.246 |
| 40 | 0.836 | 8.11 | 0.27 | 4.41 | 9.56 | 0.588 | 3.594 |
| 50 | 0.800 | 9.86 | 0.67 | 5.75 | 12.39 | 0.599 | 4.869 |
| 75 | 0.757 | 12.80 | 1.74 | 8.50 | 18.10 | 0.637 | 7.525 |
| 100 | 0.726 | 14.48 | 2.66 | 10.43 | 22.09 | 0.688 | 9.574 |
| 125 | 0.697 | 15.47 | 3.40 | 11.78 | 24.89 | 0.747 | 11.249 |
| 150 | 0.669 | 16.08 | 4.01 | 12.74 | 26.93 | 0.812 | 12.680 |
| 200 | 0.622 | 16.71 | 4.94 | 13.97 | 29.66 | 0.954 | 15.039 |
| 250 | 0.586 | 17.00 | 5.63 | 14.69 | 31.39 | 1.107 | 16.904 |
| 300 | 0.560 | 17.15 | 6.14 | 15.15 | 32.57 | 1.267 | 18.387 |
| 350 | 0.540 | 17.25 | 6.52 | 15.46 | 33.42 | 1.432 | 19.565 |
| 400 | 0.526 | 17.31 | 6.81 | 15.68 | 34.04 | 1.601 | 20.501 |
| 450 | 0.515 | 17.36 | 7.04 | 15.85 | 34.51 | 1.772 | 21.249 |
| 500 | 0.506 | 17.39 | 7.22 | 15.97 | 34.88 | 1.946 | 21.851 |
| 600 | 0.494 | 17.43 | 7.47 | 16.14 | 35.39 | 2.297 | 22.743 |
| 700 | 0.487 | 17.46 | 7.64 | 16.25 | 35.72 | 2.653 | 23.358 |
| 800 | 0.482 | 17.48 | 7.75 | 16.33 | 35.95 | 3.011 | 23.801 |
| 900 | 0.478 | 17.49 | 7.84 | 16.38 | 36.12 | 3.372 | 24.132 |
| 1000 | 0.475 | 17.50 | 7.90 | 16.42 | 36.24 | 3.734 | 24.389 |

Under 30 K the mesh is too coarse for the few modes that count.

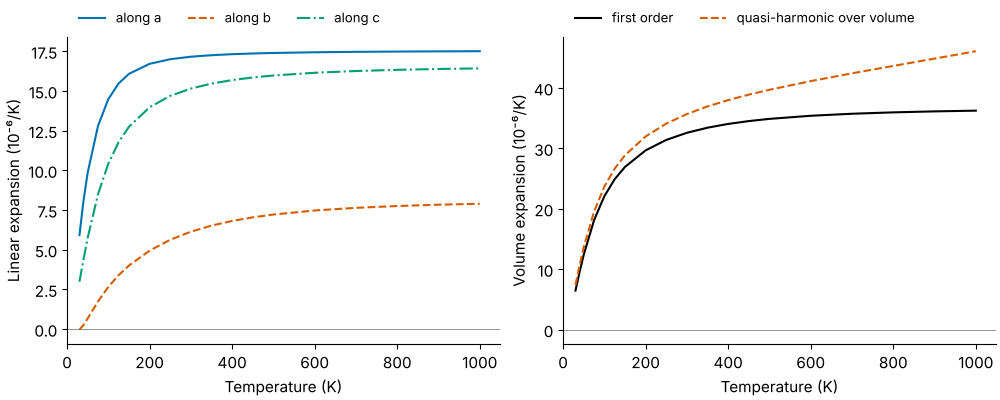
The coefficients of thermal expansion of F2, along the conventional cell's axes to first order (left) and of its volume (right). The quasi-harmonic curve ends where its least free energy leaves the volumes in the fit, or at 1,000 K.

#### The quasi-harmonic approximation over volume

At each of these volumes the cell's shape and the atoms were relaxed in the static potential, and the phonons were calculated again. Energies are in meV per atom, the static one being measured from the static minimum.

| Change (%) | Volume (Å³/atom) | Static energy | Static pressure (GPa) | Lowest mode (THz) | Mean (THz) | Phonons' free energy at 0 K | 300 K | 600 K | 900 K | In the fit |
| --- | --- | --- | --- | --- | --- | --- | --- | --- | --- | --- |
| −3.5 | 13.862 | 2.22 | 1.488 | 0.25 | 11.754 | 72.92 | 37.64 | −56.37 | −186.22 | yes |
| −2.0 | 14.077 | 0.69 | 0.799 | 0.23 | 11.698 | 72.57 | 36.85 | −57.79 | −188.30 | yes |
| −1.0 | 14.221 | 0.17 | 0.380 | 0.21 | 11.666 | 72.37 | 36.45 | −58.51 | −189.35 | yes |
| 0.0 | 14.365 | 0.00 | 0.000 | 0.21 | 11.635 | 72.18 | 36.04 | −59.26 | −190.44 | yes |
| 1.0 | 14.508 | 0.16 | −0.345 | 0.21 | 11.606 | 72.00 | 35.65 | −59.97 | −191.49 | yes |
| 2.0 | 14.652 | 0.61 | −0.660 | 0.19 | 11.579 | 71.83 | 35.24 | −60.72 | −192.59 | yes |
| 3.5 | 14.867 | 1.78 | −1.076 | 0.19 | 11.540 | 71.59 | 34.66 | −61.78 | −194.15 | yes |
| 5.0 | 15.083 | 3.48 | −1.444 | 0.19 | 11.503 | 71.36 | 34.08 | −62.86 | −195.75 | yes |
| 7.0 | 15.370 | 6.42 | −1.822 | 0.20 | 11.462 | 71.10 | 33.33 | −64.25 | −197.81 | yes |
| 9.5 | 15.729 | 10.95 | −2.194 | 0.18 | 11.417 | 70.83 | 32.49 | −65.85 | −200.17 | yes |

The static energy is fitted by a third-order Birch–Murnaghan curve, which gives the calculated pressures within 0.02 GPa, and the phonons' free energy by a parabola, which misses it at 300 K by at most 0.059 meV per atom. Their sum F is least at the equilibrium volume. There B = V·∂²F/∂V², α = (∂s/∂V)/B with s the entropy, and Cp = Cv + T·V·B·α².

| T (K) | Volume (Å³/atom) | B (GPa) | α volume (10⁻⁶/K) | The same to first order | Cp (J/(K mol of atoms)) |
| --- | --- | --- | --- | --- | --- |
| 0 | 14.4473 | 35.6 | 0.0 | 0.0 | 0.000 |
| 50 | 14.4515 | 35.5 | 13.6 | 12.4 | 4.895 |
| 75 | 14.4575 | 35.3 | 19.5 | 18.1 | 7.553 |
| 100 | 14.4655 | 35.1 | 23.7 | 22.1 | 9.603 |
| 125 | 14.4743 | 34.9 | 26.6 | 24.9 | 11.277 |
| 150 | 14.4846 | 34.7 | 28.9 | 26.9 | 12.708 |
| 200 | 14.5065 | 34.3 | 32.0 | 29.7 | 15.067 |
| 250 | 14.5308 | 33.9 | 34.1 | 31.4 | 16.934 |
| 300 | 14.5560 | 33.4 | 35.7 | 32.6 | 18.419 |
| 350 | 14.5826 | 33.0 | 36.9 | 33.4 | 19.599 |
| 400 | 14.6097 | 32.5 | 38.0 | 34.0 | 20.537 |
| 450 | 14.6382 | 32.1 | 38.9 | 34.5 | 21.288 |
| 500 | 14.6667 | 31.6 | 39.7 | 34.9 | 21.894 |
| 600 | 14.7264 | 30.7 | 41.1 | 35.4 | 22.794 |
| 700 | 14.7881 | 29.8 | 42.4 | 35.7 | 23.419 |
| 800 | 14.8515 | 28.9 | 43.6 | 36.0 | 23.874 |
| 900 | 14.9174 | 28.0 | 44.8 | 36.1 | 24.221 |
| 1000 | 14.9855 | 27.1 | 46.1 | 36.2 | 24.495 |

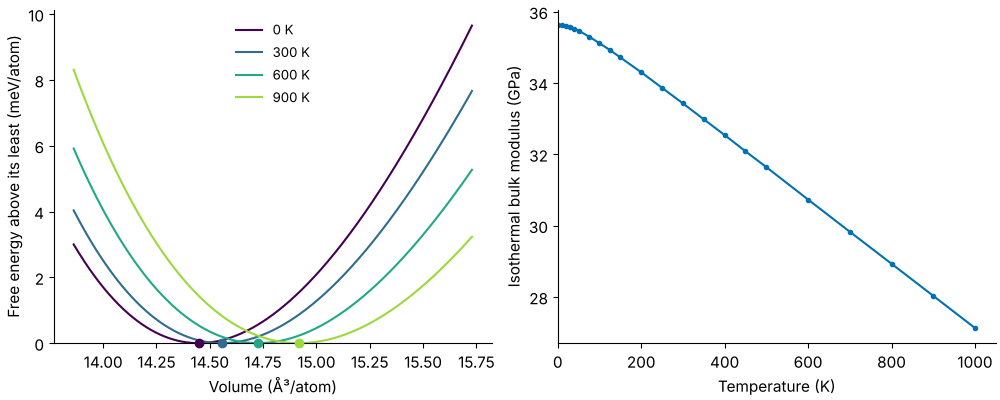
The fitted quasi-harmonic free energy of F2 against volume, each curve measured from its own lowest value, with a dot on each minimum that lies inside the range (left). The bulk modulus is the curvature at the minimum (right).

#### Error bars

The first-order calculation was repeated with a supercell of 1232 atoms, a mesh of 6×6×4 and strains of ±1.0%. Its lowest mode is 0.23 THz. At 300 K the two runs give the following.

| Run | α along a (10⁻⁶/K) | along b | along c | α volume | γ = αBV/Cv | Static B (GPa) | Cp (J/(K mol of atoms)) | Entropy (J/(K mol of atoms)) |
| --- | --- | --- | --- | --- | --- | --- | --- | --- |
| Main | 17.15 | 6.14 | 15.15 | 32.57 | 0.56 | 36.33 | 18.39 | 22.93 |
| Repeated | 15.64 | 8.40 | 16.49 | 32.58 | 0.56 | 36.31 | 18.40 | 22.93 |

The fit over volume was repeated without an outer volume.

| Fit | B (GPa) | α volume (10⁻⁶/K) |
| --- | --- | --- |
| All volumes | 33.43 | 35.68 |
| Without the smallest | 33.27 | 34.92 |
| Without the largest | 33.50 | 35.59 |

| Value | Source | Arithmetic | Change |
| --- | --- | --- | --- |
| Volume expansion, first order (10⁻⁶/K) | supercell, mesh and strain | 32.58 − 32.57 | 0.01 |
| Volume expansion, first order (10⁻⁶/K) | the two theories | 35.68 − 32.57 | 3.11 |
| Volume expansion, quasi-harmonic over volume (10⁻⁶/K) | the two theories | 32.57 − 35.68 | −3.11 |
| Volume expansion, quasi-harmonic over volume (10⁻⁶/K) | the fit's range | 34.92 − 35.68 | −0.76 |
| Grüneisen parameter, αBV/Cv | supercell, mesh and strain | 0.56 − 0.56 | 0.00 |
| Grüneisen parameter, αBV/Cv | the two theories | 3.11 × 0.0172, which is BV/Cv in 10⁶ K | 0.05 |
| Cp (J/(K mol of atoms)) | supercell, mesh and strain | 18.40 − 18.39 | 0.01 |
| Cp (J/(K mol of atoms)) | the expansion's bar | 2 × 3.11/35.42 × 0.10, which is Cp − Cv; 35.42 is the sum of the principal expansions without their signs | 0.02 |
| Vibrational entropy (J/(K mol of atoms)) | supercell, mesh and strain | 22.93 − 22.93 | 0.00 |
| Static bulk modulus (GPa) | supercell, mesh and strain | 36.31 − 36.33 | −0.02 |
| Bulk modulus, quasi-harmonic over volume (GPa) | the fit's range | 33.27 − 33.43 | −0.16 |

A value's bar is the root of the sum of the squares of its changes, and at least one in the last place that is printed.

### The polymorph's values

| At 300 K | Value | Error bar | The bar covers |
| --- | --- | --- | --- |
| Volume expansion, first order (10⁻⁶/K) | 32.6 | ±3.1 | supercell, mesh and strain; the two theories |
| Volume expansion, quasi-harmonic over volume (10⁻⁶/K) | 35.7 | ±3.2 | the two theories; the fit's range |
| Grüneisen parameter, αBV/Cv | 0.56 | ±0.05 | supercell, mesh and strain; the two theories |
| Cp (J/(K mol of atoms)) | 18.39 | ±0.02 | supercell, mesh and strain; the expansion's bar |
| Vibrational entropy (J/(K mol of atoms)) | 22.93 | ±0.01 | supercell, mesh and strain |
| Static bulk modulus (GPa) | 36.3 | ±0.1 | supercell, mesh and strain |
| Bulk modulus, quasi-harmonic over volume (GPa) | 33.4 | ±0.2 | the fit's range |
| Cp (J/(g K)) | 0.499 | ±0.001 | supercell, mesh and strain; the expansion's bar |
| Debye temperature of the hot limit, from the mean square frequency (K) | 916 | not calculated | nothing |

The linear expansion of F2 at 300 K, to first order and in 10⁻⁶/K, is:

| Run | Along a | Along b | Along c | Least principal value | Middle | Greatest |
| --- | --- | --- | --- | --- | --- | --- |
| Main | 17.2 | 6.1 | 15.1 | −1.4 | 15.1 | 18.9 |
| Repeated with other settings | 15.6 | 8.4 | 16.5 | −4.5 | 15.8 | 21.3 |

As a test, six supercells were drawn from the harmonic phonons' own distribution of displacements, with zero-point motion. This is the rms force that the harmonic constants miss in them, as a share of the whole, at the first of 100, 300 and 600 K where it passes 40%. The test's supercell is smaller than the phonons', and has harmonic constants of its own. A large share need not shift an element's mean frequency much.

| T (K) | All atoms of F2 | O | Si | Cu | Se | Sr |
| --- | --- | --- | --- | --- | --- | --- |
| 600 | 35% | 37% | 24% | 41% | 44% | 39% |

No bar covers anharmonicity beyond the quasi-harmonic level or the functional's error. For these phonons DFT's structure of F2 was relaxed afresh in the learned potential, which changed it by 3.7% in volume and up to 0.48 Å in an atom's place. The phonons are those of the result, which can differ from the search's structure too. For Se in F2 44% of the rms force isn't harmonic at 600 K, so that element's motion is rough from there. No separate long-range electric term is added to the phonons, so the splitting of longitudinal from transverse optical modes is missing at Γ and rough near it. Values above room temperature assume that the phase survives.

## Thermal conductivity of the lattice of polymorph F2

The phonons here are calculated in the learned interatomic potential that was used for the structure search.

Phonons carry heat in two ways. Each mode travels as a particle until it is scattered, which gives κ = Σ c·v·v·τ/V from its heat capacity c, group velocity v and lifetime τ. Where branches lie closer together than their widths, heat also passes between them like a wave. That second part, the coherence, comes from the terms of the Green–Kubo formula that join two different branches at one wave vector, each weighted by a Lorentzian of their difference in frequency with the sum of their widths. It is negligible in simple crystals, but its share grows with temperature, and it can dominate in large or soft cells. Both need the modes' widths, and so the cubic part of the energy.

Polymorph F2's values are those of ordering F2-1 (P1, 44 atoms) alone. It stands for 100% of the weight at 300 K, which is its own and that of any other orderings that weren't calculated and are assigned to it. It is periodic, so disorder among the sites isn't included.

### Polymorph F2

The structure (44 atoms in the primitive cell) is at rest in the potential, and its harmonic constants come from a supercell of 3080 atoms.

#### How anharmonic it is

Six supercells were drawn at each temperature from the harmonic phonons' own distribution of displacements, with zero-point motion and without modes under 0.3 THz. The measure is the rms of the force that the harmonic constants miss, over the rms of the whole force. The test's supercell is smaller than the phonons', and has harmonic constants of its own. Perturbation theory is taken here to be rough where that passes 0.4.

| T (K) | All atoms | O | Si | Cu | Se | Sr |
| --- | --- | --- | --- | --- | --- | --- |
| 100 | 0.180 | 0.179 | 0.170 | 0.206 | 0.193 | 0.201 |
| 300 | 0.257 | 0.262 | 0.212 | 0.286 | 0.303 | 0.296 |
| 600 | 0.352 | 0.370 | 0.239 | 0.409 | 0.435 | 0.393 |

#### Third-order force constants

Each atom of the primitive cell was moved by ±0.03 Å along each axis, together with each atom within 5.22 Å of it, in a supercell of 132 atoms. That took 67,968 supercells. From the force F on a third atom, Φ = −[F(+,+) − F(+,−) − F(−,+) + F(−,−)]/(4h²), where h is the step. The constants were kept for the 39,836 ordered sets of three atoms, the first in the primitive cell, that all lie within that range of one another. They should not depend on the order of the three, and averaging over the orders changed them by 0.40%. They should also sum to zero over any one atom, since moving the whole crystal costs nothing. The cut-off breaks that rule slightly, and restoring it changed them by 0.44%.

#### Widths

A mode decays into two others, or merges with one, at a rate given by the golden rule, and its width is that rate over 2π. The sum runs over a mesh of 90 wave vectors, of which 46 are distinct, with tetrahedra for the conservation of energy. Natural isotopes add a width that doesn't depend on temperature. Widths here are full widths in THz, and a lifetime is τ = 1/(2π × width). These are the optical modes at Γ. The rule fails for a mode that is wider than its frequency, and overstates the isotopes' width in a flat branch. No separate long-range electric term is added to the phonons, so the splitting of longitudinal from transverse optical modes is missing at Γ and rough near it.

| Mode | THz | Width at 100 K | 300 K | 600 K | From isotopes | Lifetime at 300 K (ps) |
| --- | --- | --- | --- | --- | --- | --- |
| 4 | 1.14 | 0.0161 | 0.0558 | 0.1136 | 0.0000 | 2.85 |
| 5 | 1.48 | 0.0103 | 0.0373 | 0.0767 | 0.0001 | 4.25 |
| 6 | 1.64 | 0.0158 | 0.0561 | 0.1147 | 0.0002 | 2.83 |
| 7 | 1.70 | 0.0117 | 0.0422 | 0.0866 | 0.0001 | 3.76 |
| 8 | 1.79 | 0.0179 | 0.0636 | 0.1301 | 0.0002 | 2.50 |
| 9 | 1.92 | 0.0140 | 0.0495 | 0.1015 | 0.0003 | 3.20 |
| 10 | 2.09 | 0.0195 | 0.0708 | 0.1455 | 0.0005 | 2.23 |
| 11 | 2.10 | 0.0137 | 0.0498 | 0.1023 | 0.0003 | 3.18 |
| 12 | 2.28 | 0.0344 | 0.1151 | 0.2338 | 0.0003 | 1.38 |
| 13 | 2.38 | 0.0133 | 0.0473 | 0.0971 | 0.0005 | 3.33 |
| 14 | 2.42 | 0.0317 | 0.1102 | 0.2250 | 0.0003 | 1.44 |
| 15 | 2.44 | 0.0252 | 0.0877 | 0.1794 | 0.0010 | 1.79 |
| 16 | 2.49 | 0.0380 | 0.1292 | 0.2631 | 0.0001 | 1.23 |
| 17 | 2.56 | 0.0248 | 0.0855 | 0.1751 | 0.0005 | 1.85 |
| 18 | 2.66 | 0.0370 | 0.1257 | 0.2559 | 0.0008 | 1.26 |
| 19 | 2.73 | 0.0247 | 0.0868 | 0.1776 | 0.0020 | 1.79 |
| 20 | 2.82 | 0.0294 | 0.1006 | 0.2048 | 0.0008 | 1.57 |
| 21 | 2.85 | 0.0329 | 0.1096 | 0.2226 | 0.0004 | 1.45 |
| 22 | 2.94 | 0.0362 | 0.1266 | 0.2584 | 0.0005 | 1.25 |
| 23 | 3.00 | 0.0315 | 0.1084 | 0.2210 | 0.0003 | 1.46 |
| 24 | 3.13 | 0.0183 | 0.0644 | 0.1321 | 0.0011 | 2.43 |
| 25 | 3.14 | 0.0231 | 0.0801 | 0.1643 | 0.0009 | 1.96 |
| 26 | 3.31 | 0.0347 | 0.1170 | 0.2387 | 0.0014 | 1.34 |
| 27 | 3.34 | 0.0264 | 0.0900 | 0.1840 | 0.0008 | 1.75 |
| 28 | 3.38 | 0.0290 | 0.0963 | 0.1960 | 0.0006 | 1.64 |
| 29 | 3.46 | 0.0422 | 0.1411 | 0.2875 | 0.0003 | 1.13 |
| 30 | 3.61 | 0.0343 | 0.1128 | 0.2294 | 0.0012 | 1.40 |
| 31 | 3.67 | 0.0342 | 0.1172 | 0.2400 | 0.0011 | 1.35 |
| 32 | 3.77 | 0.0411 | 0.1313 | 0.2660 | 0.0016 | 1.20 |
| 33 | 3.88 | 0.0403 | 0.1360 | 0.2794 | 0.0023 | 1.15 |
| 34 | 3.98 | 0.0418 | 0.1355 | 0.2753 | 0.0016 | 1.16 |
| 35 | 4.05 | 0.0540 | 0.1792 | 0.3650 | 0.0024 | 0.876 |
| 36 | 4.06 | 0.0415 | 0.1374 | 0.2798 | 0.0018 | 1.14 |
| 37 | 4.12 | 0.0471 | 0.1601 | 0.3303 | 0.0008 | 0.989 |
| 38 | 4.23 | 0.0412 | 0.1365 | 0.2781 | 0.0009 | 1.16 |
| 39 | 4.34 | 0.0424 | 0.1361 | 0.2766 | 0.0005 | 1.16 |
| 40 | 4.53 | 0.0656 | 0.2113 | 0.4283 | 0.0029 | 0.743 |
| 41 | 4.57 | 0.0405 | 0.1380 | 0.2839 | 0.0004 | 1.15 |
| 42 | 4.66 | 0.0544 | 0.1866 | 0.3842 | 0.0005 | 0.851 |
| 43 | 4.77 | 0.0555 | 0.1749 | 0.3549 | 0.0009 | 0.906 |
| 44 | 4.84 | 0.0562 | 0.1769 | 0.3587 | 0.0013 | 0.893 |
| 45 | 4.99 | 0.0519 | 0.1733 | 0.3542 | 0.0014 | 0.911 |
| 46 | 5.05 | 0.0550 | 0.1751 | 0.3555 | 0.0008 | 0.905 |
| 47 | 5.14 | 0.0796 | 0.2498 | 0.5066 | 0.0007 | 0.635 |
| 48 | 5.29 | 0.0526 | 0.1698 | 0.3475 | 0.0020 | 0.926 |
| 49 | 5.36 | 0.0537 | 0.1725 | 0.3524 | 0.0004 | 0.920 |
| 50 | 5.50 | 0.0743 | 0.2343 | 0.4764 | 0.0005 | 0.678 |
| 51 | 5.59 | 0.0540 | 0.1707 | 0.3489 | 0.0014 | 0.925 |
| 52 | 5.75 | 0.0565 | 0.1769 | 0.3600 | 0.0022 | 0.889 |
| 53 | 5.93 | 0.0566 | 0.1890 | 0.3890 | 0.0013 | 0.836 |
| 54 | 6.05 | 0.0594 | 0.1936 | 0.3971 | 0.0010 | 0.818 |
| 55 | 6.09 | 0.0649 | 0.2155 | 0.4454 | 0.0002 | 0.738 |
| 56 | 6.34 | 0.0727 | 0.2267 | 0.4618 | 0.0016 | 0.697 |
| 57 | 6.52 | 0.1055 | 0.3338 | 0.6826 | 0.0004 | 0.476 |
| 58 | 6.82 | 0.1012 | 0.3251 | 0.6699 | 0.0016 | 0.487 |
| 59 | 6.94 | 0.0670 | 0.2115 | 0.4344 | 0.0016 | 0.747 |
| 60 | 7.01 | 0.0684 | 0.2185 | 0.4487 | 0.0005 | 0.727 |
| 61 | 7.24 | 0.0826 | 0.2756 | 0.5727 | 0.0038 | 0.570 |
| 62 | 7.64 | 0.0810 | 0.2569 | 0.5314 | 0.0007 | 0.618 |
| 63 | 7.91 | 0.0915 | 0.2821 | 0.5778 | 0.0013 | 0.562 |
| 64 | 8.15 | 0.1016 | 0.3104 | 0.6416 | 0.0022 | 0.509 |
| 65 | 8.24 | 0.1052 | 0.3412 | 0.7137 | 0.0019 | 0.464 |
| 66 | 8.56 | 0.0835 | 0.2533 | 0.5180 | 0.0009 | 0.626 |
| 67 | 8.85 | 0.1048 | 0.3130 | 0.6482 | 0.0306 | 0.463 |
| 68 | 9.02 | 0.0984 | 0.3234 | 0.6727 | 0.0006 | 0.491 |
| 69 | 9.17 | 0.0751 | 0.2639 | 0.5626 | 0.0000 | 0.603 |
| 70 | 9.51 | 0.0822 | 0.2509 | 0.5198 | 0.0014 | 0.631 |
| 71 | 9.71 | 0.0778 | 0.2446 | 0.5079 | 0.0010 | 0.648 |
| 72 | 10.14 | 0.0811 | 0.2530 | 0.5273 | 0.0020 | 0.624 |
| 73 | 10.41 | 0.0529 | 0.1614 | 0.3337 | 0.0496 | 0.754 |
| 74 | 10.48 | 0.0871 | 0.2763 | 0.5775 | 0.0020 | 0.572 |
| 75 | 10.70 | 0.0845 | 0.2513 | 0.5182 | 0.0011 | 0.630 |
| 76 | 11.43 | 0.1049 | 0.3086 | 0.6331 | 0.0029 | 0.511 |
| 77 | 11.58 | 0.1087 | 0.3108 | 0.6325 | 0.0196 | 0.482 |
| 78 | 11.69 | 0.0683 | 0.2027 | 0.4162 | 0.0014 | 0.780 |
| 79 | 11.90 | 0.0950 | 0.2905 | 0.6094 | 0.0088 | 0.532 |
| 80 | 12.30 | 0.0988 | 0.2797 | 0.5742 | 0.0064 | 0.556 |
| 81 | 12.65 | 0.0885 | 0.2353 | 0.4760 | 0.0023 | 0.670 |
| 82 | 12.95 | 0.0801 | 0.2077 | 0.4196 | 0.0029 | 0.756 |
| 83 | 13.04 | 0.1509 | 0.3852 | 0.7745 | 0.0047 | 0.408 |
| 84 | 13.13 | 0.0973 | 0.2495 | 0.5078 | 0.0035 | 0.629 |
| 85 | 13.42 | 0.1178 | 0.2932 | 0.5884 | 0.0167 | 0.514 |
| 86 | 13.64 | 0.0987 | 0.2638 | 0.5411 | 0.0081 | 0.585 |
| 87 | 13.75 | 0.1225 | 0.2951 | 0.5894 | 0.0168 | 0.510 |
| 88 | 14.15 | 0.1272 | 0.3670 | 0.7547 | 0.0090 | 0.423 |
| 89 | 14.38 | 0.1030 | 0.2600 | 0.5219 | 0.0047 | 0.601 |
| 90 | 14.47 | 0.1250 | 0.2956 | 0.5856 | 0.0059 | 0.528 |
| 91 | 14.65 | 0.1206 | 0.2939 | 0.5931 | 0.0023 | 0.537 |
| 92 | 15.47 | 0.1353 | 0.3197 | 0.6380 | 0.0028 | 0.493 |
| 93 | 15.70 | 0.1896 | 0.4496 | 0.8925 | 0.0419 | 0.324 |
| 94 | 16.05 | 0.1571 | 0.3622 | 0.7107 | 0.0010 | 0.438 |
| 95 | 16.37 | 0.1552 | 0.3510 | 0.6923 | 0.0163 | 0.433 |
| 96 | 16.71 | 0.1229 | 0.2816 | 0.5583 | 0.0222 | 0.524 |
| 97 | 16.78 | 0.1632 | 0.3786 | 0.7500 | 0.0009 | 0.419 |
| 98 | 17.23 | 0.1591 | 0.3465 | 0.6799 | 0.0046 | 0.453 |
| 99 | 17.37 | 0.1866 | 0.3865 | 0.7458 | 0.0038 | 0.408 |
| 100 | 17.83 | 0.1713 | 0.3782 | 0.7407 | 0.0069 | 0.413 |
| 101 | 17.99 | 0.2391 | 0.4878 | 0.9358 | 0.0157 | 0.316 |
| 102 | 18.29 | 0.1682 | 0.3801 | 0.7463 | 0.0235 | 0.394 |
| 103 | 18.31 | 0.2018 | 0.3784 | 0.7109 | 0.0060 | 0.414 |
| 104 | 19.33 | 0.1440 | 0.2887 | 0.5507 | 0.0175 | 0.520 |
| 105 | 20.52 | 0.1626 | 0.3093 | 0.5828 | 0.0462 | 0.448 |
| 106 | 20.82 | 0.1526 | 0.3004 | 0.5676 | 0.0430 | 0.463 |
| 107 | 20.99 | 0.0938 | 0.1837 | 0.3515 | 0.0008 | 0.863 |
| 108 | 21.38 | 0.0858 | 0.1904 | 0.3658 | 0.0984 | 0.551 |
| 109 | 21.63 | 0.1177 | 0.2154 | 0.4072 | 0.0004 | 0.738 |
| 110 | 22.34 | 0.1248 | 0.2538 | 0.4805 | 0.1004 | 0.449 |
| 111 | 22.70 | 0.1683 | 0.3040 | 0.5542 | 0.0007 | 0.522 |
| 112 | 22.75 | 0.0953 | 0.2147 | 0.4156 | 0.0380 | 0.630 |
| 113 | 22.96 | 0.1586 | 0.2783 | 0.5114 | 0.0178 | 0.538 |
| 114 | 23.38 | 0.1501 | 0.2545 | 0.4583 | 0.0000 | 0.625 |
| 115 | 24.57 | 0.2928 | 0.4756 | 0.8381 | 0.0000 | 0.335 |
| 116 | 25.70 | 0.0480 | 0.0844 | 0.1521 | 0.2676 | 0.452 |
| 117 | 26.29 | 0.1214 | 0.2449 | 0.4621 | 0.1881 | 0.368 |
| 118 | 26.49 | 0.1758 | 0.2698 | 0.4724 | 0.0000 | 0.590 |
| 119 | 27.00 | 0.0869 | 0.1482 | 0.2667 | 0.0964 | 0.651 |
| 120 | 27.42 | 0.0792 | 0.1411 | 0.2566 | 0.0100 | 1.05 |
| 121 | 27.66 | 0.0786 | 0.1468 | 0.2691 | 0.0000 | 1.08 |
| 122 | 27.84 | 0.0829 | 0.1622 | 0.3034 | 0.0315 | 0.822 |
| 123 | 27.93 | 0.1127 | 0.1935 | 0.3442 | 0.1983 | 0.406 |
| 124 | 28.93 | 0.0934 | 0.1852 | 0.3486 | 0.0428 | 0.698 |
| 125 | 29.04 | 0.1250 | 0.1953 | 0.3385 | 0.0474 | 0.656 |
| 126 | 29.55 | 0.0889 | 0.1529 | 0.2728 | 0.0482 | 0.791 |
| 127 | 29.75 | 0.0636 | 0.1178 | 0.2145 | 0.0003 | 1.35 |
| 128 | 30.44 | 0.0962 | 0.1522 | 0.2631 | 0.0000 | 1.05 |
| 129 | 30.79 | 0.1117 | 0.2114 | 0.3826 | 0.0000 | 0.753 |
| 130 | 32.07 | 0.0817 | 0.1329 | 0.2305 | 0.0000 | 1.20 |
| 131 | 32.77 | 0.1327 | 0.2125 | 0.3668 | 0.0515 | 0.603 |
| 132 | 33.88 | 0.1141 | 0.1935 | 0.3366 | 0.0784 | 0.585 |

Over the whole mesh at 300 K, with the branches numbered by frequency and the means weighted by heat capacity:

| Branch | Mean THz | Heat capacity (kJ/(m³ K)) | Mean speed (km/s) | Mean width (THz) | Particle conductivity (mW/(m K)) |
| --- | --- | --- | --- | --- | --- |
| 1 | 0.90 | 21.6 | 0.922 | 0.0415 | 76.3 |
| 2 | 1.06 | 21.5 | 1.062 | 0.0396 | 102.3 |
| 3 | 1.24 | 21.5 | 0.803 | 0.0507 | 31.5 |
| 4 | 1.37 | 21.8 | 0.571 | 0.0535 | 15.3 |
| 5 | 1.50 | 21.7 | 0.474 | 0.0538 | 6.8 |
| 6 | 1.62 | 21.7 | 0.455 | 0.0576 | 5.1 |
| 7 | 1.73 | 21.7 | 0.434 | 0.0528 | 5.0 |
| 8 | 1.83 | 21.7 | 0.336 | 0.0549 | 3.2 |
| 9 | 1.92 | 21.7 | 0.397 | 0.0577 | 3.8 |
| 10 | 2.01 | 21.7 | 0.426 | 0.0659 | 3.9 |
| 11 | 2.11 | 21.6 | 0.426 | 0.0705 | 3.8 |
| 12 | 2.19 | 21.6 | 0.410 | 0.0799 | 3.0 |
| 13 | 2.27 | 21.6 | 0.348 | 0.0701 | 2.7 |
| 14 | 2.36 | 21.6 | 0.339 | 0.0769 | 2.2 |
| 15 | 2.45 | 21.6 | 0.273 | 0.0796 | 1.3 |
| 16 | 2.53 | 21.5 | 0.309 | 0.0834 | 1.5 |
| 17 | 2.60 | 21.5 | 0.327 | 0.0854 | 1.9 |
| 18 | 2.67 | 21.5 | 0.309 | 0.0852 | 1.6 |
| 19 | 2.73 | 21.5 | 0.310 | 0.0924 | 1.6 |
| 20 | 2.81 | 21.5 | 0.316 | 0.1030 | 1.4 |
| 21 | 2.89 | 21.5 | 0.377 | 0.1027 | 2.0 |
| 22 | 2.97 | 21.4 | 0.371 | 0.1002 | 1.9 |
| 23 | 3.06 | 21.4 | 0.303 | 0.0958 | 1.4 |
| 24 | 3.14 | 21.4 | 0.339 | 0.0987 | 1.7 |
| 25 | 3.21 | 21.4 | 0.314 | 0.1094 | 1.3 |
| 26 | 3.29 | 21.3 | 0.297 | 0.1028 | 1.3 |
| 27 | 3.35 | 21.3 | 0.299 | 0.1041 | 1.3 |
| 28 | 3.43 | 21.3 | 0.271 | 0.1098 | 0.9 |
| 29 | 3.51 | 21.3 | 0.293 | 0.1119 | 1.2 |
| 30 | 3.60 | 21.3 | 0.279 | 0.1097 | 1.0 |
| 31 | 3.67 | 21.2 | 0.296 | 0.1214 | 1.0 |
| 32 | 3.77 | 21.2 | 0.308 | 0.1312 | 1.0 |
| 33 | 3.89 | 21.2 | 0.249 | 0.1274 | 0.7 |
| 34 | 3.98 | 21.1 | 0.302 | 0.1359 | 0.9 |
| 35 | 4.05 | 21.1 | 0.312 | 0.1416 | 1.0 |
| 36 | 4.15 | 21.1 | 0.282 | 0.1449 | 0.7 |
| 37 | 4.22 | 21.0 | 0.308 | 0.1449 | 0.9 |
| 38 | 4.30 | 21.0 | 0.275 | 0.1556 | 0.7 |
| 39 | 4.38 | 21.0 | 0.269 | 0.1700 | 0.6 |
| 40 | 4.46 | 20.9 | 0.277 | 0.1697 | 0.6 |
| 41 | 4.53 | 20.9 | 0.267 | 0.1774 | 0.5 |
| 42 | 4.63 | 20.9 | 0.332 | 0.1834 | 0.8 |
| 43 | 4.73 | 20.8 | 0.344 | 0.1877 | 0.8 |
| 44 | 4.82 | 20.8 | 0.296 | 0.1774 | 0.7 |
| 45 | 4.92 | 20.7 | 0.339 | 0.1907 | 0.8 |
| 46 | 5.02 | 20.7 | 0.352 | 0.1810 | 0.9 |
| 47 | 5.16 | 20.6 | 0.339 | 0.1857 | 0.8 |
| 48 | 5.28 | 20.6 | 0.300 | 0.1927 | 0.6 |
| 49 | 5.40 | 20.5 | 0.405 | 0.2132 | 1.0 |
| 50 | 5.54 | 20.5 | 0.325 | 0.2088 | 0.7 |
| 51 | 5.63 | 20.4 | 0.366 | 0.2074 | 0.9 |
| 52 | 5.74 | 20.4 | 0.434 | 0.2051 | 1.1 |
| 53 | 5.92 | 20.3 | 0.357 | 0.2153 | 0.8 |
| 54 | 6.03 | 20.2 | 0.357 | 0.2048 | 0.8 |
| 55 | 6.17 | 20.2 | 0.347 | 0.2333 | 0.7 |
| 56 | 6.37 | 20.0 | 0.275 | 0.2489 | 0.4 |
| 57 | 6.60 | 19.9 | 0.373 | 0.2948 | 0.6 |
| 58 | 6.79 | 19.8 | 0.362 | 0.2749 | 0.6 |
| 59 | 6.94 | 19.7 | 0.402 | 0.2588 | 0.8 |
| 60 | 7.10 | 19.6 | 0.318 | 0.2813 | 0.4 |
| 61 | 7.26 | 19.5 | 0.324 | 0.2888 | 0.5 |
| 62 | 7.65 | 19.3 | 0.516 | 0.2892 | 1.1 |
| 63 | 7.89 | 19.2 | 0.377 | 0.2752 | 0.6 |
| 64 | 8.07 | 19.0 | 0.454 | 0.2919 | 0.9 |
| 65 | 8.28 | 18.9 | 0.468 | 0.2712 | 1.0 |
| 66 | 8.65 | 18.7 | 0.604 | 0.2285 | 2.0 |
| 67 | 8.86 | 18.5 | 0.180 | 0.3378 | 0.1 |
| 68 | 9.09 | 18.4 | 0.326 | 0.3120 | 0.4 |
| 69 | 9.27 | 18.2 | 0.429 | 0.2746 | 0.9 |
| 70 | 9.46 | 18.1 | 0.565 | 0.2767 | 1.3 |
| 71 | 9.76 | 17.9 | 0.761 | 0.2627 | 2.6 |
| 72 | 10.16 | 17.6 | 0.604 | 0.2417 | 1.8 |
| 73 | 10.42 | 17.4 | 0.227 | 0.2123 | 0.3 |
| 74 | 10.59 | 17.3 | 0.574 | 0.2691 | 1.4 |
| 75 | 10.84 | 17.1 | 0.493 | 0.2786 | 1.0 |
| 76 | 11.35 | 16.7 | 0.379 | 0.2676 | 0.6 |
| 77 | 11.57 | 16.5 | 0.187 | 0.3075 | 0.1 |
| 78 | 11.75 | 16.4 | 0.291 | 0.2648 | 0.4 |
| 79 | 11.90 | 16.3 | 0.273 | 0.2857 | 0.3 |
| 80 | 12.27 | 16.0 | 0.355 | 0.2498 | 0.6 |
| 81 | 12.55 | 15.8 | 0.478 | 0.2625 | 0.9 |
| 82 | 12.98 | 15.4 | 0.391 | 0.2490 | 0.7 |
| 83 | 13.16 | 15.3 | 0.270 | 0.2840 | 0.3 |
| 84 | 13.26 | 15.2 | 0.329 | 0.2808 | 0.4 |
| 85 | 13.43 | 15.1 | 0.216 | 0.2774 | 0.2 |
| 86 | 13.63 | 14.9 | 0.257 | 0.2651 | 0.2 |
| 87 | 13.77 | 14.8 | 0.284 | 0.3126 | 0.3 |
| 88 | 14.17 | 14.5 | 0.441 | 0.3047 | 0.7 |
| 89 | 14.39 | 14.3 | 0.423 | 0.3630 | 0.5 |
| 90 | 14.52 | 14.2 | 0.230 | 0.3785 | 0.1 |
| 91 | 14.69 | 14.1 | 0.224 | 0.3330 | 0.1 |
| 92 | 15.51 | 13.4 | 0.274 | 0.3796 | 0.2 |
| 93 | 15.69 | 13.3 | 0.253 | 0.3763 | 0.2 |
| 94 | 15.93 | 13.1 | 0.338 | 0.3661 | 0.2 |
| 95 | 16.37 | 12.7 | 0.253 | 0.3675 | 0.1 |
| 96 | 16.72 | 12.4 | 0.273 | 0.3440 | 0.2 |
| 97 | 16.88 | 12.3 | 0.223 | 0.3246 | 0.1 |
| 98 | 17.30 | 12.0 | 0.428 | 0.3518 | 0.4 |
| 99 | 17.48 | 11.8 | 0.380 | 0.3635 | 0.3 |
| 100 | 17.75 | 11.6 | 0.450 | 0.3740 | 0.4 |
| 101 | 18.05 | 11.4 | 0.285 | 0.4751 | 0.1 |
| 102 | 18.29 | 11.2 | 0.246 | 0.4905 | 0.1 |
| 103 | 18.56 | 11.0 | 0.502 | 0.3544 | 0.5 |
| 104 | 19.32 | 10.4 | 0.471 | 0.3061 | 0.5 |
| 105 | 20.56 | 9.5 | 0.186 | 0.3325 | 0.1 |
| 106 | 20.87 | 9.3 | 0.385 | 0.2906 | 0.3 |
| 107 | 21.11 | 9.1 | 0.505 | 0.2606 | 0.6 |
| 108 | 21.42 | 8.9 | 0.227 | 0.2757 | 0.1 |
| 109 | 21.82 | 8.6 | 0.517 | 0.2412 | 0.6 |
| 110 | 22.37 | 8.3 | 0.385 | 0.3643 | 0.2 |
| 111 | 22.64 | 8.1 | 0.252 | 0.4248 | 0.1 |
| 112 | 22.79 | 8.0 | 0.359 | 0.3205 | 0.2 |
| 113 | 23.03 | 7.8 | 0.512 | 0.2479 | 0.7 |
| 114 | 23.45 | 7.6 | 0.212 | 0.3413 | 0.1 |
| 115 | 24.59 | 6.9 | 0.078 | 0.7672 | 0.0 |
| 116 | 25.73 | 6.2 | 0.210 | 0.3403 | 0.1 |
| 117 | 26.30 | 5.9 | 0.189 | 0.3696 | 0.0 |
| 118 | 26.57 | 5.8 | 0.179 | 0.5418 | 0.0 |
| 119 | 27.01 | 5.6 | 0.326 | 0.2387 | 0.2 |
| 120 | 27.47 | 5.3 | 0.155 | 0.2979 | 0.0 |
| 121 | 27.72 | 5.2 | 0.223 | 0.3512 | 0.1 |
| 122 | 27.92 | 5.1 | 0.251 | 0.2513 | 0.1 |
| 123 | 28.11 | 5.0 | 0.458 | 0.4044 | 0.6 |
| 124 | 28.98 | 4.6 | 0.273 | 0.3101 | 0.1 |
| 125 | 29.33 | 4.5 | 0.473 | 0.2700 | 0.4 |
| 126 | 29.57 | 4.4 | 0.425 | 0.2134 | 0.2 |
| 127 | 29.87 | 4.3 | 0.318 | 0.2773 | 0.1 |
| 128 | 30.59 | 4.0 | 0.338 | 0.2641 | 0.1 |
| 129 | 31.01 | 3.8 | 0.604 | 0.2731 | 0.4 |
| 130 | 32.17 | 3.4 | 0.221 | 0.4129 | 0.0 |
| 131 | 32.80 | 3.2 | 0.978 | 0.2410 | 1.4 |
| 132 | 33.99 | 2.8 | 0.632 | 0.2625 | 0.3 |

The heat capacity comes to 2.11 MJ/(m³ K), and the last column to 0.344 W/(m K). The mean mode moves at 0.37 km/s and has a width of 0.20 THz, against a mean spacing between branches of 34.27/132 = 0.26 THz. Weighted by the particle conductivity, the median speed is 1.48 km/s, the median lifetime 5.1 ps and the median mean free path 7.5 nm.

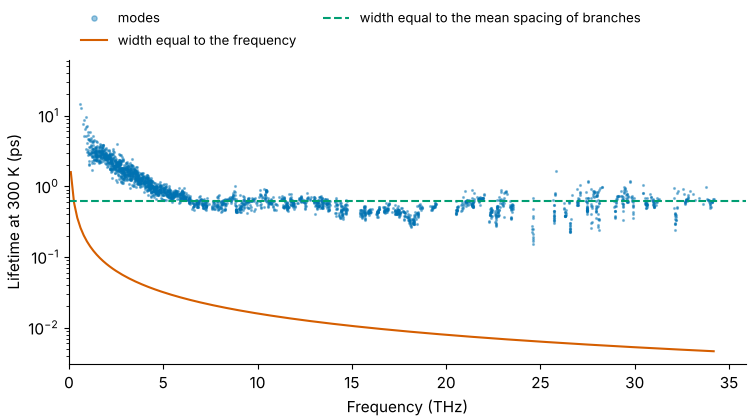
The lifetimes at 300 K of 2,500 modes of F2, picked at random from the mesh's distinct wave vectors. Modes below the dashed line overlap their neighbours, as do some above it where branches crowd. Below the solid line a mode would hardly oscillate, and none of those drawn lies there.

#### The conductivity

Conductivities are in W/(m K). x, y and z are the Cartesian axes in which the conventional cell's unit vectors are a = (1.000, 0.000, 0.000), b = (0.326, 0.945, 0.000), c = (0.036, 0.274, 0.961).

| T (K) | xx | yy | zz | yz | xz | xy | Mean as particles | Mean between branches | Mean in total | Width ÷ frequency, capped at 100%, mean by heat capacity |
| --- | --- | --- | --- | --- | --- | --- | --- | --- | --- | --- |
| 50 | 2.393 | 3.353 | 2.051 | −0.148 | 0.243 | −0.032 | 2.559 | 0.040 | 2.599 | 0.4% |
| 100 | 1.033 | 1.536 | 0.969 | −0.087 | 0.092 | −0.041 | 1.043 | 0.136 | 1.179 | 1.0% |
| 150 | 0.747 | 1.173 | 0.759 | −0.074 | 0.058 | −0.041 | 0.676 | 0.217 | 0.893 | 1.6% |
| 200 | 0.637 | 1.042 | 0.688 | −0.071 | 0.043 | −0.041 | 0.507 | 0.282 | 0.789 | 2.1% |
| 300 | 0.557 | 0.957 | 0.651 | −0.072 | 0.029 | −0.041 | 0.344 | 0.378 | 0.722 | 3.0% |
| 400 | 0.533 | 0.936 | 0.651 | −0.073 | 0.022 | −0.041 | 0.264 | 0.443 | 0.707 | 3.8% |
| 500 | 0.525 | 0.932 | 0.660 | −0.075 | 0.016 | −0.042 | 0.215 | 0.491 | 0.706 | 4.7% |
| 600 | 0.524 | 0.933 | 0.670 | −0.076 | 0.012 | −0.043 | 0.182 | 0.527 | 0.709 | 5.5% |
| 750 | 0.527 | 0.937 | 0.686 | −0.077 | 0.008 | −0.044 | 0.147 | 0.569 | 0.717 | 6.8% |
| 900 | 0.533 | 0.943 | 0.702 | −0.077 | 0.004 | −0.045 | 0.124 | 0.602 | 0.726 | 8.1% |

At 300 K the principal values are 0.547, 0.640 and 0.978, and the terms between branches give 52% of the mean. From 300 to 600 K the mean goes as T to the power −0.03, where particles with a classical heat capacity would give −1. The value at 50 K hangs on few modes, and is the least sure.

With the heat capacity C, the mean conductivity gives the diffusivity κ/C, which sets how fast a change of temperature spreads, and the effusivity √(κC), which sets how much heat a surface takes up.

| T (K) | κ (W/(m K)) | C (MJ/(m³ K)) | Diffusivity (mm²/s) | Effusivity (W √s/(m² K)) |
| --- | --- | --- | --- | --- |
| 100 | 1.18 | 1.10 | 1.07 | 1140 |
| 300 | 0.722 | 2.11 | 0.342 | 1230 |
| 600 | 0.709 | 2.60 | 0.273 | 1360 |

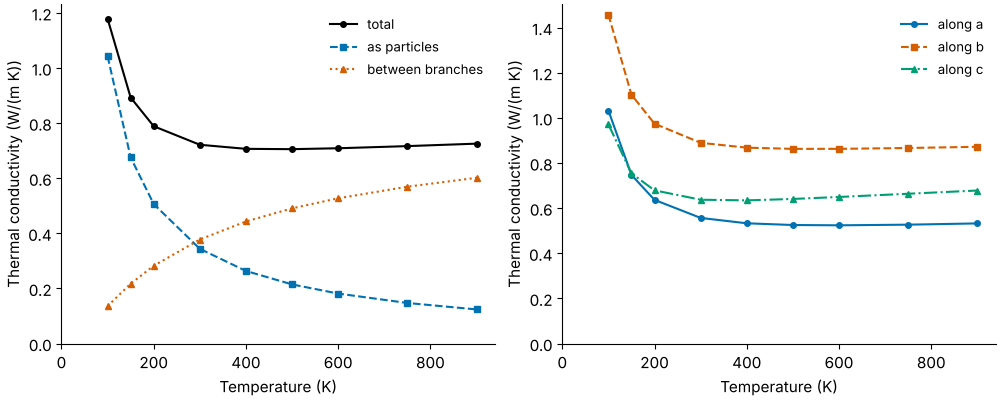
The lattice's thermal conductivity of F2, from the first run (on a mesh, with Lorentzian lines), as the mean over directions with its two parts (left), and in total along the conventional cell's axes (right).

#### Which phonons carry it

| Frequency (THz) | Particle conductivity at 300 K (mW/(m K)) |
| --- | --- |
| 0.00 to 1.71 | 238.3 |
| 1.71 to 3.42 | 47.2 |
| 3.42 to 5.13 | 15.5 |
| 5.13 to 6.84 | 8.6 |
| 6.84 to 8.55 | 5.8 |
| 8.55 to 10.26 | 8.8 |
| 10.26 to 11.97 | 4.0 |
| 11.97 to 13.68 | 3.3 |
| 13.68 to 15.39 | 1.8 |
| 15.39 to 17.10 | 1.0 |
| 17.10 to 18.81 | 1.8 |
| 18.81 to 20.52 | 0.5 |
| 20.52 to 22.23 | 1.7 |
| 22.23 to 23.93 | 1.3 |
| 23.93 to 25.64 | 0.0 |
| 25.64 to 27.35 | 0.4 |
| 27.35 to 29.06 | 0.9 |
| 29.06 to 30.77 | 0.9 |
| 30.77 to 32.48 | 0.4 |
| 32.48 to 34.19 | 1.7 |

| Mean free path up to (nm) | Share of the particle conductivity |
| --- | --- |
| 0.12 | 0.4% |
| 0.24 | 3.1% |
| 0.48 | 12.3% |
| 0.96 | 22.8% |
| 1.9 | 32.5% |
| 3.9 | 39.4% |
| 7.7 | 51.7% |
| 15 | 63.2% |
| 31 | 80.5% |

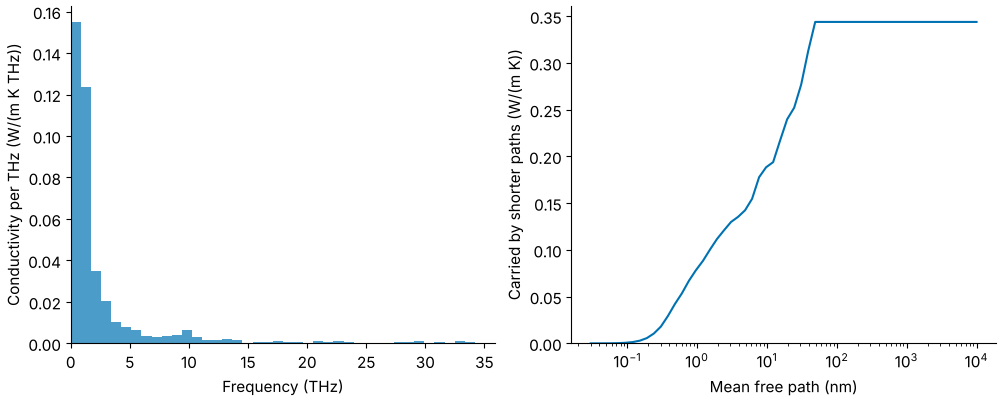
Which phonons of F2 carry the particle part of the conductivity at 300 K, by frequency (left) and accumulated over mean free path (right). Half of it comes from under 1.0 THz, and half from paths shorter than 7.5 nm.

Walls a distance L apart add a rate of about v/L to each mode. This is the mean conductivity with them, taking the terms between branches as unchanged, beside that of an isotopically pure crystal.

| T (K) | Large crystal | L = 10 nm | L = 30 nm | L = 100 nm | L = 1,000 nm | No isotopes |
| --- | --- | --- | --- | --- | --- | --- |
| 100 | 1.18 | 0.478 | 0.660 | 0.876 | 1.13 | 1.19 |
| 300 | 0.722 | 0.578 | 0.636 | 0.684 | 0.717 | 0.724 |
| 600 | 0.709 | 0.657 | 0.682 | 0.699 | 0.708 | 0.711 |

#### Convergence

At 300 K, as means over directions in W/(m K):

| Run | Wave vectors | Range of the constants (Å) | As particles | Between branches | Total |
| --- | --- | --- | --- | --- | --- |
| Main | 90 | 5.22 | 0.344 | 0.378 | 0.722 |
| Coarser mesh | 48 | 5.22 | 0.302 | 0.378 | 0.680 |
| Coarser mesh and shorter range | 48 | 4.28 | 0.287 | 0.381 | 0.668 |

The runs' differences give an error bar on the mean at 300 K. Where the finer mesh gives more, what a mesh misses is taken to go as its spacing.

| Source | Arithmetic | Change (W/(m K)) |
| --- | --- | --- |
| Mesh, carried on to an endless one | (0.722 − 0.680)/(∛(90/48) − 1) | 0.180 |
| Range of the constants | 0.668 − 0.680 | −0.012 |

The root of the sum of their squares is 0.180 W/(m K).

A finite mesh misses the longest sound waves, and relaxation times treat collisions that keep the crystal momentum as if they resisted the flow. Both tend to make the value too low, and leaving out four-phonon scattering and defects makes it too high.

### The polymorph's values

At 300 K the mean is 0.72 ± 0.18 W/(m K). That bar is the mean's alone, and covers the mesh and the range of the third-order constants, but those constants weren't tested against DFT for F2. It doesn't cover the harmonic supercell's size, four-phonon scattering, the shift of frequencies with temperature or defects, which may matter more.

At 300 K F2 conducts 0.557, 0.890 and 0.637 W/(m K) along its conventional axes a, b and c. Half of its particle part comes from mean free paths under 7.5 nm, and grains of 30 nm would bring the mean down to 0.636 W/(m K).

For these phonons DFT's structure of F2 was relaxed afresh in the learned potential, which changed it by 3.7% in volume and up to 0.48 Å in an atom's place. The phonons are those of the result, which can differ from the search's structure too. For Se in F2 44% of the rms force isn't harmonic at 600 K, so that element's motion is rough from there. No separate long-range electric term is added to the phonons, so the splitting of longitudinal from transverse optical modes is missing at Γ and rough near it. The values are for a perfect crystal, and assume that the phase survives at each temperature.

The Lorentzian lines in the terms between branches overstate the pairs of modes far apart in frequency. A rough test that took the modes as damped oscillators puts that at up to 3% of the mean at 300 K. But it grows on heating, so the rise with temperature may be false.

The mesh misses the longest sound waves, which its part of the bar doesn't cover. In other structures that left the conductivity too low as a rule, most of all when cold.

## Inelastic neutron scattering of polymorph F2

The phonons here are calculated in the learned interatomic potential that was used for the structure search.

A neutron that creates a phonon loses that phonon's energy, so the scattering at each momentum transfer Q maps the spectrum. For one mode of angular frequency ω and eigenvector e, the strength is |Σ b·exp(−Q·U·Q/2)·(Q·e)/√m|²·(n + 1)·ħ/(2ω). Σ runs over the primitive cell's N atoms, b is the natural element's coherent scattering length in pymatgen's table, U the atom's mean square displacement, m its mass and n the mode's occupation. The dynamical matrix is taken at Q with the atoms' positions in its phases, so e already holds the phase factor through which the atoms interfere. S(Q, E) is the sum of the strengths in an energy bin, averaged over the directions of Q, and divided by N and by the bin's width. Modes under 0.1 THz are left out.

Polymorph F2's values are those of ordering F2-1 (P1, 44 atoms) alone. It stands for 100% of the weight at 300 K, which is its own and that of any other orderings that weren't calculated and are assigned to it. It is periodic, so disorder among the sites isn't included.

### Polymorph F2

The phonons are the learned potential's, from a supercell of 3080 atoms. In each of 40 shells of Q, 0.25 1/Å thick, 100 vectors were drawn at random. The table gives S(Q, E) in thousandths of fm² per meV and atom, averaged over ranges of Q in 1/Å. Empty rows are skipped. Below the optical modes the scattering comes from few of the vectors, and is the least sure. Warming fills the low modes, but its thermal factor also weakens every one-phonon line, so the warm spectrum can lie under the cold one at high energies.

| Energy (meV) | 20 K, Q 0 to 2 | 20 K, Q 2 to 4 | 20 K, Q 4 to 6 | 20 K, Q 6 to 8 | 20 K, Q 8 to 10 | 300 K, Q 2 to 10 |
| --- | --- | --- | --- | --- | --- | --- |
| 0.0 to 2.6 | 0.8 | 5.8 | 28.3 | 44.0 | 69.5 | 190.0 |
| 2.6 to 5.2 | 3.7 | 36.3 | 102.9 | 179.9 | 248.2 | 452.0 |
| 5.2 to 7.8 | 5.8 | 52.7 | 150.7 | 241.8 | 360.6 | 451.8 |
| 7.8 to 10.3 | 5.5 | 45.3 | 131.8 | 221.1 | 327.8 | 309.6 |
| 10.3 to 12.9 | 4.9 | 40.3 | 112.8 | 197.8 | 278.2 | 221.1 |
| 12.9 to 15.5 | 4.0 | 33.3 | 87.9 | 152.4 | 229.4 | 153.8 |
| 15.5 to 18.1 | 3.5 | 26.2 | 69.4 | 123.9 | 178.6 | 108.0 |
| 18.1 to 20.7 | 2.9 | 22.1 | 59.4 | 103.3 | 151.1 | 86.1 |
| 20.7 to 23.3 | 2.2 | 17.7 | 48.2 | 76.8 | 119.4 | 63.3 |
| 23.3 to 25.9 | 1.7 | 14.7 | 40.0 | 67.6 | 98.6 | 49.7 |
| 25.9 to 28.4 | 1.3 | 9.8 | 26.6 | 46.4 | 69.6 | 33.0 |
| 28.4 to 31.0 | 1.2 | 8.5 | 23.8 | 39.1 | 58.6 | 27.4 |
| 31.0 to 33.6 | 1.0 | 7.0 | 20.6 | 32.8 | 51.8 | 22.6 |
| 33.6 to 36.2 | 0.7 | 4.8 | 13.3 | 22.6 | 32.8 | 14.2 |
| 36.2 to 38.8 | 1.1 | 8.0 | 22.7 | 39.0 | 56.8 | 23.6 |
| 38.8 to 41.4 | 0.6 | 4.4 | 12.3 | 20.1 | 32.2 | 13.1 |
| 41.4 to 44.0 | 0.8 | 5.7 | 14.9 | 25.7 | 37.3 | 13.4 |
| 44.0 to 46.5 | 0.4 | 2.9 | 8.1 | 13.6 | 20.9 | 8.2 |
| 46.5 to 49.1 | 1.0 | 6.3 | 17.0 | 29.1 | 43.3 | 14.6 |
| 49.1 to 51.7 | 0.5 | 3.2 | 8.9 | 14.8 | 23.1 | 8.7 |
| 51.7 to 54.3 | 0.5 | 3.2 | 9.1 | 14.6 | 23.7 | 8.6 |
| 54.3 to 56.9 | 1.2 | 6.5 | 18.8 | 33.0 | 49.8 | 17.6 |
| 56.9 to 59.5 | 0.6 | 3.6 | 9.5 | 16.5 | 24.5 | 8.6 |
| 59.5 to 62.1 | 0.7 | 3.9 | 11.1 | 18.1 | 30.0 | 10.0 |
| 62.1 to 64.6 | 0.3 | 1.5 | 4.0 | 7.0 | 10.0 | 3.4 |
| 64.6 to 67.2 | 0.6 | 3.0 | 8.0 | 13.3 | 21.4 | 7.5 |
| 67.2 to 69.8 | 0.6 | 3.7 | 9.5 | 17.5 | 26.6 | 9.3 |
| 69.8 to 72.4 | 0.6 | 3.0 | 7.9 | 13.5 | 21.8 | 7.4 |
| 72.4 to 75.0 | 0.5 | 2.9 | 7.8 | 13.1 | 20.9 | 6.8 |
| 75.0 to 77.6 | 0.5 | 2.6 | 6.5 | 11.2 | 18.7 | 6.1 |
| 77.6 to 80.2 | 0.2 | 0.8 | 2.2 | 3.6 | 6.0 | 2.1 |
| 80.2 to 82.7 | 0.1 | 0.3 | 0.9 | 1.4 | 2.6 | 0.9 |
| 82.7 to 85.3 | 0.2 | 0.9 | 2.4 | 4.3 | 6.8 | 2.5 |
| 85.3 to 87.9 | 0.3 | 2.2 | 5.3 | 9.3 | 15.2 | 4.8 |
| 87.9 to 90.5 | 0.3 | 2.0 | 4.6 | 7.9 | 12.8 | 4.0 |
| 90.5 to 93.1 | 0.2 | 1.4 | 3.2 | 6.0 | 8.3 | 2.6 |
| 93.1 to 95.7 | 0.5 | 3.1 | 7.1 | 13.4 | 19.2 | 6.1 |
| 95.7 to 98.3 | 0.2 | 1.2 | 2.8 | 5.4 | 7.5 | 2.2 |
| 100.8 to 103.4 | 0.3 | 1.0 | 2.5 | 5.1 | 7.0 | 2.1 |
| 106.0 to 108.6 | 0.2 | 1.2 | 2.6 | 5.3 | 7.1 | 2.3 |
| 108.6 to 111.2 | 0.4 | 1.8 | 3.6 | 7.8 | 10.5 | 3.9 |
| 111.2 to 113.8 | 0.3 | 1.9 | 3.7 | 8.2 | 11.3 | 3.7 |
| 113.8 to 116.4 | 0.3 | 2.7 | 4.9 | 11.0 | 12.9 | 5.3 |
| 116.4 to 118.9 | 0.0 | 0.2 | 0.5 | 0.9 | 1.5 | 0.5 |
| 118.9 to 121.5 | 0.2 | 1.6 | 2.7 | 6.0 | 7.6 | 3.0 |
| 121.5 to 124.1 | 0.3 | 2.0 | 3.7 | 8.7 | 10.5 | 4.2 |
| 124.1 to 126.7 | 0.1 | 0.7 | 1.3 | 2.9 | 3.9 | 1.5 |
| 126.7 to 129.3 | 0.2 | 1.0 | 2.1 | 4.5 | 6.0 | 2.3 |
| 129.3 to 131.9 | 0.0 | 0.0 | 0.0 | 0.1 | 0.1 | 0.0 |
| 131.9 to 134.5 | 0.1 | 0.8 | 1.3 | 3.4 | 4.2 | 1.5 |
| 134.5 to 137.0 | 0.1 | 0.8 | 1.4 | 3.4 | 4.2 | 1.6 |
| 137.0 to 139.6 | 0.0 | 0.1 | 0.1 | 0.4 | 0.4 | 0.2 |
| 139.6 to 142.2 | 0.2 | 0.8 | 1.6 | 3.7 | 4.8 | 1.8 |

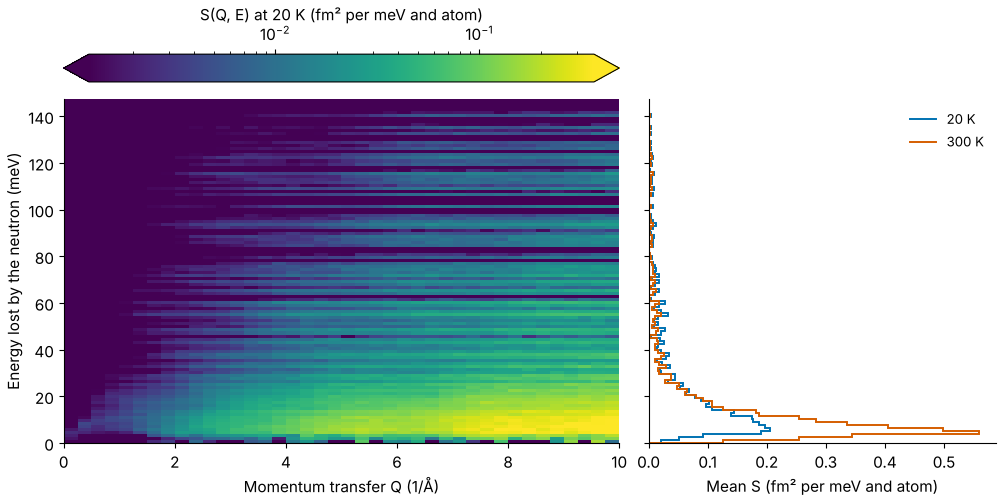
The coherent one-phonon scattering by a powder of F2 at 20 K (left, on a logarithmic scale), and its mean over Q from 2 to 10 1/Å at two temperatures (right). The speckle comes from sampling 100 vectors in each shell of Q.

These are the peaks of the mean spectrum at 20 K. A peak is a bin, 1.29 meV wide, that stands over three combined standard errors above the dip between it and any higher one. The search starts after the first bin that lies wholly above 0.1 THz, and at most the ten highest are listed.

| Energy (meV) | THz | S (fm² per meV and atom) | Standard error of S over ten batches of directions |
| --- | --- | --- | --- |
| 5.8 | 1.41 | 0.2056 | ±0.0028 |
| 17.5 | 4.22 | 0.1024 | ±0.0011 |
| 22.6 | 5.47 | 0.0681 | ±0.0006 |
| 25.2 | 6.10 | 0.0579 | ±0.0010 |
| 27.8 | 6.72 | 0.0442 | ±0.0005 |
| 33.0 | 7.97 | 0.0369 | ±0.0006 |
| 38.1 | 9.22 | 0.0342 | ±0.0009 |
| 48.5 | 11.72 | 0.0273 | ±0.0005 |
| 54.9 | 13.29 | 0.0332 | ±0.0003 |
| 60.1 | 14.54 | 0.0273 | ±0.0003 |

### Limits

As a test, six supercells were drawn from the harmonic phonons' own distribution of displacements, with zero-point motion. This is the rms force that the harmonic constants miss in them, as a share of the whole, at the first of 100, 300 and 600 K where it passes 40%. The test's supercell is smaller than the phonons', and has harmonic constants of its own. A large share need not shift an element's mean frequency much.

| T (K) | All atoms of F2 | O | Si | Cu | Se | Sr |
| --- | --- | --- | --- | --- | --- | --- |
| 600 | 35% | 37% | 24% | 41% | 44% | 39% |

The bars cover the sampling alone. Incoherent scattering, absorption, scattering by several phonons and the modes' widths are left out, as is which Q and E an instrument can reach. For these phonons DFT's structure of F2 was relaxed afresh in the learned potential, which changed it by 3.7% in volume and up to 0.48 Å in an atom's place. The phonons are those of the result, which can differ from the search's structure too. For Se in F2 44% of the rms force isn't harmonic at 600 K, so that element's motion is rough from there. No separate long-range electric term is added to the phonons, so the splitting of longitudinal from transverse optical modes is missing at Γ and rough near it.

## Powder patterns and thermal motion of polymorph F2

DFT here is VASP in r²SCAN+rVV10.

The phonons here are calculated in the learned interatomic potential that was used for the structure search.

A powder pattern is how a laboratory would recognise the phase. The lines' places follow from the cell by Bragg's law, λ = 2d sin θ, and their strengths from the structure factor F = Σ f·exp(−2π² g·U·g)·exp(2πi g·r), summed over the atoms. Here g is the reciprocal vector of length 1/d, r an atom's place, U its tensor of mean square displacements, and f its scattering strength. For X-rays f starts at the atomic number and falls with sin θ/λ, and for neutrons it's a fixed length, which doesn't grow with the atomic number. Both come from standard tables for neutral, natural atoms. The wavelength is set to λ = 1.5406 Å (copper Kα₁) throughout.

Polymorph F2's values are those of ordering F2-1 (P1, 44 atoms) alone. It stands for 100% of the weight at 300 K, which is its own and that of any other orderings that weren't calculated and are assigned to it. It is periodic, so disorder among the sites isn't included.

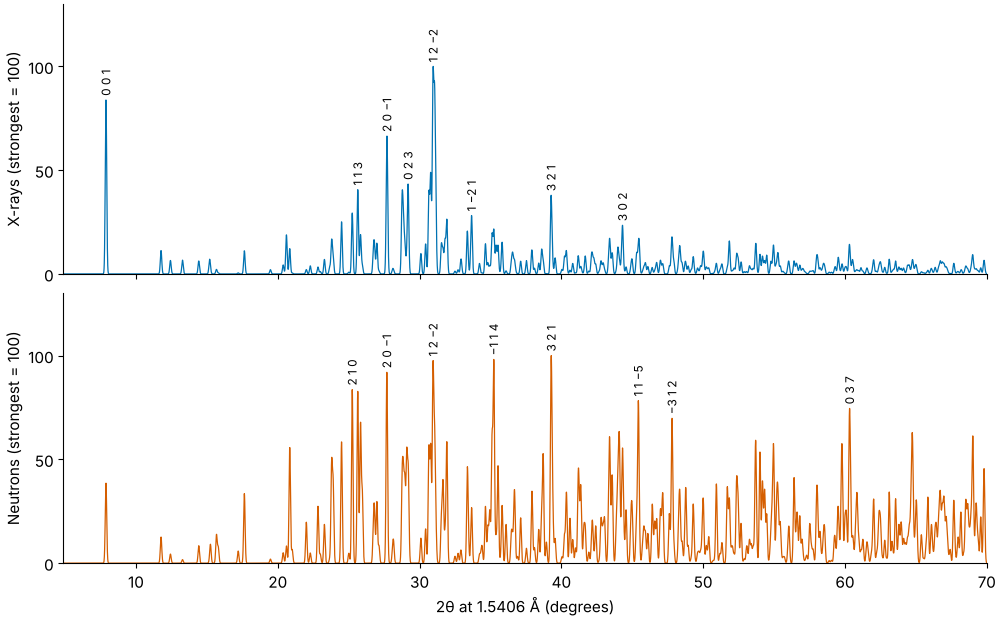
The calculated powder pattern of F2, for X-rays (top) and neutrons (bottom). Lines are given a full width of 0.12°, and some strong peaks are labelled, in the conventional cell of F2, by the reflection that adds the most at their top.

### Polymorph F2

DFT's static cell, in P1, has a = 7.063, b = 8.242 and c = 11.527 Å, with α = 75.4°, β = 86.5° and γ = 69.9°. The thermal strain comes from the learned potential's phonons in twelve strained cells. To first order it is the elastic compliance times Σ E·γ/V, where E is a mode's energy with its zero-point part, γ its Grüneisen tensor and V the volume. At 300 K that gives 0.54%, 0.33% and 0.55% along a, b and c. The cell then has a = 7.101, b = 8.269 and c = 11.590 Å, with α = 75.3°, β = 86.6° and γ = 69.8°, which is 1.3% larger in volume. The fractional coordinates are left as DFT's.

#### Thermal motion

An atom of mass m has U = Σ E·e·e*/(m·ω²), averaged over the mesh's wave vectors and summed over the branches, where E is a mode's energy with its zero-point part and e the atom's part of its eigenvector. These come from the learned potential's harmonic phonons, on a mesh of 8×8×6. A finite mesh misses a little of the longest waves' motion. At 300 K the distinct sites have the following, in Å², with B = 8π²U for the mean.

| Element and Wyckoff letter | x | y | z | Least U | Middle | Greatest | Mean U | B |
| --- | --- | --- | --- | --- | --- | --- | --- | --- |
| O a | 0.6000 | 0.3772 | 0.8783 | 0.0080 | 0.0096 | 0.0165 | 0.0114 | 0.90 |
| O a | 0.5094 | 0.0738 | 0.9419 | 0.0057 | 0.0168 | 0.0217 | 0.0148 | 1.17 |
| O a | 0.5845 | 0.1030 | 0.5375 | 0.0091 | 0.0121 | 0.0150 | 0.0120 | 0.95 |
| O a | 0.1884 | 0.2932 | 0.5600 | 0.0082 | 0.0102 | 0.0178 | 0.0121 | 0.95 |
| O a | 0.4703 | 0.2546 | 0.7175 | 0.0077 | 0.0103 | 0.0180 | 0.0120 | 0.95 |
| O a | 0.3632 | 0.9779 | 0.7084 | 0.0069 | 0.0092 | 0.0159 | 0.0107 | 0.84 |
| O a | 0.9755 | 0.5517 | 0.3651 | 0.0105 | 0.0190 | 0.0319 | 0.0205 | 1.62 |
| O a | 0.1679 | 0.2464 | 0.3171 | 0.0099 | 0.0148 | 0.0249 | 0.0165 | 1.31 |
| O a | 0.9390 | 0.6414 | 0.7176 | 0.0080 | 0.0097 | 0.0153 | 0.0110 | 0.87 |
| O a | 0.9313 | 0.6431 | 0.9451 | 0.0082 | 0.0120 | 0.0137 | 0.0113 | 0.89 |
| O a | 0.2127 | 0.5280 | 0.1761 | 0.0106 | 0.0187 | 0.0320 | 0.0204 | 1.61 |
| O a | 0.2254 | 0.3954 | 0.8803 | 0.0068 | 0.0110 | 0.0157 | 0.0112 | 0.88 |
| O a | 0.3171 | 0.8441 | 0.4572 | 0.0111 | 0.0148 | 0.0252 | 0.0170 | 1.34 |
| O a | 0.5743 | 0.5396 | 0.4224 | 0.0113 | 0.0136 | 0.0452 | 0.0234 | 1.84 |
| O a | 0.4430 | 0.7652 | 0.0178 | 0.0080 | 0.0108 | 0.0164 | 0.0117 | 0.93 |
| O a | 0.2786 | 0.0243 | 0.1268 | 0.0086 | 0.0114 | 0.0268 | 0.0156 | 1.23 |
| O a | 0.5817 | 0.6251 | 0.6263 | 0.0091 | 0.0297 | 0.0449 | 0.0279 | 2.20 |
| O a | 0.6858 | 0.8523 | 0.1457 | 0.0081 | 0.0113 | 0.0182 | 0.0125 | 0.99 |
| O a | 0.0772 | 0.0384 | 0.8646 | 0.0092 | 0.0146 | 0.0281 | 0.0173 | 1.37 |
| O a | 0.2182 | 0.7330 | 0.8056 | 0.0071 | 0.0087 | 0.0198 | 0.0119 | 0.94 |
| O a | 0.8508 | 0.1325 | 0.1023 | 0.0109 | 0.0131 | 0.0302 | 0.0181 | 1.43 |
| O a | 0.7161 | 0.3499 | 0.2379 | 0.0080 | 0.0145 | 0.0303 | 0.0176 | 1.39 |
| O a | 0.9815 | 0.0166 | 0.6444 | 0.0082 | 0.0112 | 0.0362 | 0.0186 | 1.46 |
| O a | 0.8694 | 0.0230 | 0.3411 | 0.0102 | 0.0176 | 0.0392 | 0.0223 | 1.76 |
| Si a | 0.1423 | 0.9553 | 0.7501 | 0.0068 | 0.0075 | 0.0136 | 0.0093 | 0.74 |
| Si a | 0.3988 | 0.1607 | 0.6274 | 0.0066 | 0.0078 | 0.0087 | 0.0077 | 0.61 |
| Si a | 0.4571 | 0.2725 | 0.8554 | 0.0055 | 0.0081 | 0.0084 | 0.0073 | 0.58 |
| Si a | 0.0777 | 0.6060 | 0.8363 | 0.0064 | 0.0070 | 0.0088 | 0.0074 | 0.58 |
| Si a | 0.4816 | 0.9258 | 0.0614 | 0.0062 | 0.0085 | 0.0088 | 0.0078 | 0.62 |
| Cu a | 0.8224 | 0.8749 | 0.6019 | 0.0111 | 0.0127 | 0.0201 | 0.0146 | 1.15 |
| Cu a | 0.0386 | 0.4821 | 0.6231 | 0.0090 | 0.0132 | 0.0219 | 0.0147 | 1.16 |
| Cu a | 0.8533 | 0.2290 | 0.8595 | 0.0088 | 0.0147 | 0.0207 | 0.0148 | 1.17 |
| Cu a | 0.9063 | 0.7804 | 0.3912 | 0.0100 | 0.0187 | 0.0316 | 0.0201 | 1.59 |
| Cu a | 0.6411 | 0.7009 | 0.2902 | 0.0092 | 0.0167 | 0.0179 | 0.0146 | 1.15 |
| Cu a | 0.2930 | 0.9340 | 0.2922 | 0.0101 | 0.0158 | 0.0239 | 0.0166 | 1.31 |
| Cu a | 0.5271 | 0.9434 | 0.4615 | 0.0112 | 0.0199 | 0.0271 | 0.0194 | 1.53 |
| Cu a | 0.5518 | 0.5548 | 0.1349 | 0.0079 | 0.0156 | 0.0215 | 0.0150 | 1.18 |
| Se a | 0.2190 | 0.4303 | 0.3267 | 0.0090 | 0.0118 | 0.0200 | 0.0136 | 1.07 |
| Se a | 0.4191 | 0.6157 | 0.5325 | 0.0093 | 0.0113 | 0.0180 | 0.0128 | 1.01 |
| Se a | 0.7009 | 0.1503 | 0.2201 | 0.0093 | 0.0111 | 0.0171 | 0.0125 | 0.99 |
| Sr a | 0.0493 | 0.3364 | 0.0974 | 0.0081 | 0.0127 | 0.0149 | 0.0119 | 0.94 |
| Sr a | 0.8794 | 0.2524 | 0.4637 | 0.0086 | 0.0119 | 0.0185 | 0.0130 | 1.03 |
| Sr a | 0.6019 | 0.6780 | 0.8301 | 0.0075 | 0.0088 | 0.0102 | 0.0088 | 0.70 |
| Sr a | 0.0388 | 0.8393 | 0.0586 | 0.0092 | 0.0118 | 0.0138 | 0.0116 | 0.91 |

| T (K) | Mean U of O | Mean U of Si | Mean U of Cu | Mean U of Se | Mean U of Sr |
| --- | --- | --- | --- | --- | --- |
| 0 | 0.0040 | 0.0019 | 0.0027 | 0.0019 | 0.0019 |
| 100 | 0.0067 | 0.0034 | 0.0059 | 0.0047 | 0.0042 |
| 200 | 0.0110 | 0.0056 | 0.0110 | 0.0088 | 0.0077 |
| 300 | 0.0157 | 0.0079 | 0.0162 | 0.0130 | 0.0113 |
| 400 | 0.0206 | 0.0103 | 0.0215 | 0.0172 | 0.0150 |
| 600 | 0.0304 | 0.0152 | 0.0321 | 0.0257 | 0.0224 |
| 900 | 0.0452 | 0.0226 | 0.0481 | 0.0385 | 0.0336 |

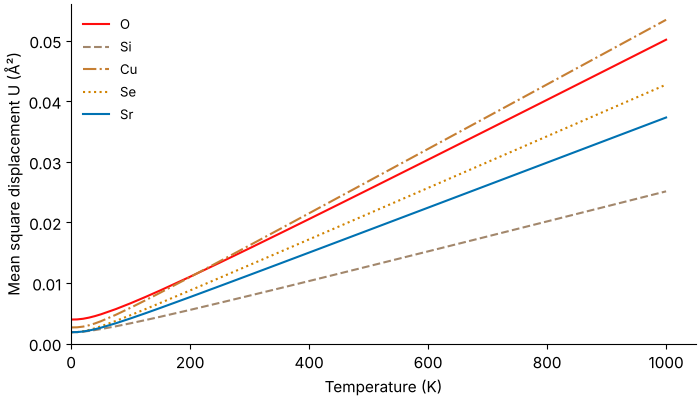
The harmonic mean square displacement along one direction in F2, averaged over directions and over each element's atoms. What remains at 0 K is zero-point motion.

#### The strongest X-ray line, worked through

For 1 2 −2, d = 2.8873 Å, so 2θ = 30.95° and sin θ/λ = 0.1732 per Å. Each element's sum is over its atoms in the calculated cell of 44, and holds their phases and thermal factors.

| Element | f (electrons) | Sum, real part | Imaginary part |
| --- | --- | --- | --- |
| O | 6.08 | 4.018 | −2.981 |
| Si | 10.22 | −2.627 | 1.138 |
| Cu | 24.51 | −5.303 | −1.186 |
| Se | 28.11 | −2.605 | −0.429 |
| Sr | 31.15 | −2.979 | 0.456 |

Adding f times each sum gives |F| = 300.3 electrons. The line's strength is |F|² times the number of equivalent reflections, 2, times the Lorentz and polarisation factor (1 + cos²2θ)/(sin²θ·cos θ) = 25.3. Neutrons have the same form without the factor 1 + cos²2θ.

#### Lines

From 2θ = 3.1° to 70°, 506 distinct reflections reach 1% of the strongest for X-rays or for neutrons. These are the 150 strongest. Reflections that overlap are listed apart.

| h k l | d (Å) | 2θ (°) | Equivalents | X-ray F (electrons) | X-ray strength (strongest = 100) | Neutron F (fm) | Neutron strength (strongest = 100) |
| --- | --- | --- | --- | --- | --- | --- | --- |
| 0 0 1 | 11.2036 | 7.88 | 2 | 71.1 | 92.9 | 12.6 | 42.4 |
| 1 1 −1 | 5.0226 | 17.64 | 2 | 58.7 | 12.4 | 26.0 | 36.9 |
| 1 −1 0 | 4.3058 | 20.61 | 2 | 89.4 | 20.9 | 15.0 | 9.1 |
| −1 1 1 | 4.2582 | 20.84 | 2 | 72.8 | 13.5 | 39.4 | 61.3 |
| 0 1 −2 | 4.0346 | 22.01 | 2 | 32.0 | 2.3 | 24.8 | 21.7 |
| 1 2 0 | 3.8915 | 22.83 | 2 | 42.0 | 3.7 | 30.2 | 30.2 |
| 1 −1 1 | 3.8164 | 23.29 | 2 | 60.7 | 7.5 | 22.8 | 16.5 |
| 0 1 3 | 3.7362 | 23.80 | 2 | 74.3 | 10.7 | 38.4 | 44.9 |
| −1 1 2 | 3.7191 | 23.91 | 2 | 66.5 | 8.5 | 36.4 | 40.1 |
| 1 2 2 | 3.6309 | 24.50 | 2 | 123.7 | 27.9 | 47.2 | 64.4 |
| 2 1 0 | 3.5240 | 25.25 | 2 | 138.0 | 32.6 | 58.2 | 92.1 |
| 1 1 3 | 3.4714 | 25.64 | 2 | 164.9 | 45.0 | 58.7 | 91.1 |
| 2 1 1 | 3.4458 | 25.83 | 2 | 112.9 | 20.8 | 52.9 | 72.9 |
| 1 2 −1 | 3.4294 | 25.96 | 2 | 52.1 | 4.4 | 37.5 | 36.3 |
| 2 0 0 | 3.3302 | 26.75 | 2 | 88.7 | 11.9 | 27.8 | 18.9 |
| 0 2 −1 | 3.3209 | 26.82 | 2 | 90.2 | 12.2 | 30.8 | 23.1 |
| 1 0 −3 | 3.3012 | 26.99 | 2 | 105.0 | 16.4 | 36.8 | 32.5 |
| 2 0 −1 | 3.2194 | 27.69 | 2 | 186.1 | 48.7 | 62.5 | 89.1 |
| 1 0 3 | 3.2153 | 27.72 | 2 | 144.6 | 29.3 | 25.8 | 15.1 |
| 2 2 1 | 3.0998 | 28.78 | 2 | 149.5 | 28.9 | 42.5 | 38.3 |
| 1 2 3 | 3.0910 | 28.86 | 2 | 135.6 | 23.7 | 42.1 | 37.4 |
| −1 1 3 | 3.0805 | 28.96 | 2 | 106.8 | 14.6 | 43.5 | 39.6 |
| 2 2 0 | 3.0671 | 29.09 | 2 | 76.9 | 7.5 | 51.2 | 54.5 |
| 0 2 3 | 3.0571 | 29.19 | 2 | 181.9 | 41.6 | 32.6 | 22.0 |
| 0 1 −3 | 3.0543 | 29.22 | 2 | 69.4 | 6.0 | 36.3 | 27.1 |
| −1 2 1 | 2.9355 | 30.43 | 2 | 118.1 | 16.0 | 30.8 | 18.2 |
| 2 2 2 | 2.9139 | 30.66 | 2 | 192.4 | 41.9 | 56.3 | 59.6 |
| 2 0 −2 | 2.9022 | 30.78 | 2 | 214.6 | 51.6 | 56.7 | 60.0 |
| 1 2 −2 | 2.8873 | 30.95 | 2 | 300.3 | 100.0 | 73.5 | 100.0 |
| 1 −2 0 | 2.8777 | 31.05 | 2 | 243.6 | 65.3 | 52.0 | 49.6 |
| 2 1 −2 | 2.8756 | 31.08 | 2 | 146.1 | 23.4 | 27.2 | 13.5 |
| 0 1 4 | 2.8691 | 31.15 | 2 | 158.2 | 27.4 | 31.2 | 17.8 |
| 2 2 −1 | 2.8345 | 31.54 | 2 | 120.7 | 15.5 | 36.1 | 23.2 |
| 2 0 2 | 2.8245 | 31.65 | 2 | 108.6 | 12.4 | 48.7 | 42.0 |
| 0 2 −2 | 2.8124 | 31.79 | 2 | 128.2 | 17.2 | 29.3 | 15.1 |
| 0 0 4 | 2.8009 | 31.93 | 2 | 150.7 | 23.6 | 54.0 | 50.8 |
| 1 3 2 | 2.6833 | 33.37 | 2 | 152.6 | 21.9 | 53.0 | 45.1 |
| 1 −2 1 | 2.6593 | 33.68 | 2 | 169.7 | 26.6 | 40.7 | 26.2 |
| 1 2 4 | 2.5871 | 34.64 | 2 | 135.0 | 15.8 | 44.3 | 29.4 |
| −2 1 2 | 2.5654 | 34.95 | 2 | 71.4 | 4.3 | 42.9 | 27.1 |
| 1 0 4 | 2.5539 | 35.11 | 2 | 156.8 | 20.7 | 66.4 | 64.4 |
| −1 1 4 | 2.5450 | 35.24 | 2 | 143.3 | 17.2 | 82.3 | 98.3 |
| 0 3 2 | 2.5340 | 35.39 | 2 | 133.7 | 14.8 | 30.0 | 13.0 |
| 2 0 −3 | 2.5245 | 35.53 | 2 | 135.1 | 15.0 | 59.9 | 51.3 |
| 0 3 0 | 2.5045 | 35.82 | 2 | 97.0 | 7.6 | 35.1 | 17.3 |
| 1 3 3 | 2.4863 | 36.10 | 2 | 45.6 | 1.6 | 38.5 | 20.6 |
| 2 1 −3 | 2.4616 | 36.47 | 2 | 85.6 | 5.7 | 33.0 | 14.8 |
| 2 0 3 | 2.4482 | 36.68 | 2 | 90.2 | 6.2 | 42.5 | 24.4 |
| 2 3 2 | 2.4461 | 36.71 | 2 | 23.3 | 0.4 | 33.3 | 15.0 |
| 1 2 −3 | 2.4196 | 37.13 | 2 | 95.6 | 6.8 | 42.7 | 24.1 |
| 1 −2 2 | 2.3703 | 37.93 | 2 | 48.8 | 1.7 | 50.5 | 32.4 |
| 2 −1 2 | 2.3423 | 38.40 | 2 | 91.6 | 5.8 | 37.9 | 17.9 |
| 3 1 1 | 2.3308 | 38.60 | 2 | 83.9 | 4.8 | 37.0 | 16.9 |
| 0 3 −1 | 2.3239 | 38.72 | 2 | 98.4 | 6.6 | 67.7 | 56.0 |
| 3 2 1 | 2.2926 | 39.27 | 2 | 234.7 | 36.3 | 85.1 | 86.3 |
| 2 3 3 | 2.2891 | 39.33 | 2 | 78.9 | 4.1 | 46.4 | 25.7 |
| 2 1 4 | 2.2887 | 39.34 | 2 | 109.8 | 7.9 | 37.9 | 17.1 |
| 1 3 4 | 2.2328 | 40.36 | 2 | 109.4 | 7.4 | 51.5 | 30.1 |
| 3 0 0 | 2.2201 | 40.60 | 2 | 56.9 | 2.0 | 46.0 | 23.8 |
| 1 −1 4 | 2.1904 | 41.18 | 2 | 103.9 | 6.4 | 45.0 | 22.2 |
| 3 2 −1 | 2.1874 | 41.24 | 2 | 45.2 | 1.2 | 47.0 | 24.2 |
| −2 2 1 | 2.1811 | 41.36 | 2 | 57.2 | 1.9 | 50.4 | 27.6 |
| −1 3 1 | 2.1700 | 41.58 | 2 | 32.7 | 0.6 | 40.3 | 17.5 |
| 3 0 1 | 2.1651 | 41.68 | 2 | 128.4 | 9.5 | 40.0 | 17.1 |
| 3 1 −2 | 2.1402 | 42.19 | 2 | 114.2 | 7.3 | 43.3 | 19.7 |
| −2 2 2 | 2.1291 | 42.42 | 2 | 95.4 | 5.0 | 43.4 | 19.6 |
| 2 0 4 | 2.1117 | 42.79 | 2 | 109.0 | 6.5 | 45.0 | 20.8 |
| 0 3 −2 | 2.0996 | 43.05 | 2 | 59.1 | 1.9 | 46.4 | 21.8 |
| 2 −1 3 | 2.0865 | 43.33 | 2 | 68.5 | 2.5 | 41.8 | 17.5 |
| 2 3 4 | 2.0829 | 43.41 | 2 | 134.8 | 9.6 | 57.8 | 33.3 |
| 1 −2 3 | 2.0829 | 43.41 | 2 | 113.4 | 6.8 | 48.1 | 23.1 |
| 3 3 1 | 2.0768 | 43.54 | 2 | 56.2 | 1.7 | 42.2 | 17.7 |
| −2 1 4 | 2.0744 | 43.60 | 2 | 132.4 | 9.1 | 58.6 | 34.0 |
| 3 2 3 | 2.0618 | 43.88 | 2 | 54.7 | 1.5 | 45.9 | 20.6 |
| 1 4 1 | 2.0570 | 43.98 | 2 | 160.4 | 13.2 | 64.8 | 41.0 |
| 1 4 2 | 2.0526 | 44.08 | 2 | 90.5 | 4.2 | 61.0 | 36.2 |
| 1 2 −4 | 2.0515 | 44.11 | 2 | 59.6 | 1.8 | 41.1 | 16.4 |
| −1 3 3 | 2.0460 | 44.23 | 2 | 96.8 | 4.7 | 41.4 | 16.6 |
| 3 0 2 | 2.0424 | 44.31 | 2 | 213.9 | 23.0 | 72.4 | 50.4 |
| 3 2 −2 | 2.0317 | 44.56 | 2 | 86.8 | 3.7 | 54.3 | 28.1 |
| 0 2 −4 | 2.0173 | 44.90 | 2 | 73.7 | 2.7 | 45.0 | 19.1 |
| 0 1 −5 | 2.0141 | 44.97 | 2 | 109.2 | 5.8 | 45.1 | 19.1 |
| 2 4 1 | 1.9998 | 45.31 | 2 | 142.4 | 9.7 | 43.6 | 17.6 |
| 1 4 0 | 1.9951 | 45.42 | 2 | 86.6 | 3.6 | 52.1 | 25.1 |
| 1 1 −5 | 1.9951 | 45.42 | 2 | 116.0 | 6.4 | 76.3 | 53.7 |
| 1 3 5 | 1.9790 | 45.81 | 2 | 85.4 | 3.4 | 43.5 | 17.2 |
| −1 2 5 | 1.9744 | 45.93 | 2 | 111.1 | 5.7 | 41.1 | 15.3 |
| 2 1 5 | 1.9675 | 46.10 | 2 | 92.6 | 3.9 | 41.8 | 15.7 |
| 3 −1 0 | 1.9550 | 46.41 | 2 | 71.0 | 2.3 | 53.7 | 25.6 |
| 1 3 −3 | 1.9482 | 46.58 | 2 | 53.5 | 1.3 | 47.8 | 20.2 |
| 3 3 3 | 1.9426 | 46.72 | 2 | 112.9 | 5.7 | 50.7 | 22.6 |
| 0 4 2 | 1.9321 | 46.99 | 2 | 101.2 | 4.5 | 41.4 | 14.9 |
| 0 1 6 | 1.9282 | 47.09 | 2 | 72.1 | 2.3 | 42.3 | 15.5 |
| 0 3 5 | 1.9256 | 47.16 | 2 | 64.5 | 1.8 | 43.3 | 16.2 |
| 2 2 −4 | 1.9085 | 47.61 | 2 | 57.3 | 1.4 | 51.7 | 22.7 |
| −3 1 2 | 1.9011 | 47.81 | 2 | 198.3 | 16.7 | 91.7 | 71.1 |
| 1 1 6 | 1.8805 | 48.36 | 2 | 162.3 | 10.9 | 57.4 | 27.3 |
| 1 4 4 | 1.8660 | 48.76 | 2 | 65.1 | 1.7 | 50.8 | 21.1 |
| 2 −1 4 | 1.8473 | 49.29 | 2 | 106.6 | 4.5 | 49.1 | 19.3 |
| 2 1 −5 | 1.8226 | 50.00 | 2 | 156.0 | 9.3 | 60.4 | 28.6 |
| 3 4 2 | 1.7916 | 50.93 | 2 | 123.3 | 5.6 | 74.2 | 41.8 |
| 4 2 0 | 1.7620 | 51.85 | 2 | 166.8 | 9.8 | 47.1 | 16.4 |
| 2 −2 3 | 1.7462 | 52.35 | 2 | 169.0 | 9.8 | 74.6 | 40.4 |
| 0 2 −5 | 1.7427 | 52.47 | 2 | 124.5 | 5.3 | 52.6 | 20.0 |
| 2 −3 0 | 1.7364 | 52.67 | 2 | 125.1 | 5.3 | 46.0 | 15.2 |
| −1 4 2 | 1.7063 | 53.67 | 2 | 115.2 | 4.3 | 69.9 | 34.1 |
| −1 4 1 | 1.7047 | 53.73 | 2 | 96.9 | 3.0 | 48.3 | 16.2 |
| −2 2 5 | 1.6967 | 54.00 | 2 | 180.6 | 10.5 | 92.3 | 58.9 |
| −3 2 1 | 1.6916 | 54.18 | 2 | 152.4 | 7.4 | 66.5 | 30.4 |
| 3 4 −1 | 1.6871 | 54.33 | 2 | 143.7 | 6.5 | 73.6 | 37.0 |
| 2 4 5 | 1.6830 | 54.48 | 2 | 177.8 | 9.9 | 61.2 | 25.5 |
| −1 4 3 | 1.6695 | 54.96 | 2 | 178.7 | 9.9 | 69.9 | 32.8 |
| 3 1 5 | 1.6632 | 55.18 | 2 | 48.7 | 0.7 | 49.6 | 16.4 |
| 3 3 5 | 1.6623 | 55.21 | 2 | 108.0 | 3.6 | 48.0 | 15.4 |
| 0 4 −2 | 1.6605 | 55.28 | 2 | 176.3 | 9.5 | 65.2 | 28.3 |
| −2 1 6 | 1.6296 | 56.42 | 2 | 122.8 | 4.4 | 70.6 | 32.1 |
| 1 2 7 | 1.6238 | 56.64 | 2 | 101.4 | 3.0 | 59.5 | 22.7 |
| 3 1 −5 | 1.5892 | 57.99 | 2 | 132.6 | 4.8 | 52.7 | 17.2 |
| 1 5 0 | 1.5871 | 58.07 | 2 | 109.2 | 3.2 | 50.9 | 16.0 |
| 4 0 2 | 1.5828 | 58.24 | 2 | 107.1 | 3.1 | 49.4 | 15.0 |
| 3 4 5 | 1.5519 | 59.52 | 2 | 124.4 | 4.0 | 52.5 | 16.4 |
| 3 5 2 | 1.5466 | 59.74 | 2 | 69.9 | 1.2 | 68.5 | 27.6 |
| 1 0 7 | 1.5454 | 59.79 | 2 | 88.3 | 2.0 | 58.7 | 20.3 |
| 0 5 1 | 1.5409 | 59.99 | 2 | 84.5 | 1.8 | 51.4 | 15.5 |
| 2 2 7 | 1.5334 | 60.31 | 2 | 128.4 | 4.1 | 52.9 | 16.3 |
| 0 3 7 | 1.5333 | 60.32 | 2 | 161.3 | 6.5 | 70.6 | 29.0 |
| 0 4 −3 | 1.5317 | 60.38 | 2 | 108.2 | 2.9 | 66.4 | 25.6 |
| 3 5 3 | 1.5236 | 60.74 | 2 | 72.4 | 1.3 | 50.8 | 14.8 |
| 2 5 −1 | 1.5212 | 60.85 | 2 | 73.4 | 1.3 | 68.9 | 27.2 |
| 2 3 −5 | 1.4952 | 62.02 | 2 | 110.6 | 2.9 | 57.1 | 18.2 |
| 4 4 −1 | 1.4848 | 62.50 | 2 | 144.8 | 4.8 | 56.4 | 17.6 |
| 2 −3 3 | 1.4717 | 63.12 | 2 | 153.3 | 5.3 | 77.2 | 32.4 |
| 2 −1 6 | 1.4625 | 63.57 | 2 | 174.9 | 6.8 | 79.2 | 33.8 |
| −2 1 7 | 1.4547 | 63.95 | 2 | 100.9 | 2.2 | 52.6 | 14.7 |
| 2 −2 5 | 1.4397 | 64.69 | 2 | 72.5 | 1.1 | 57.3 | 17.2 |
| 4 3 5 | 1.4392 | 64.72 | 2 | 18.6 | 0.1 | 54.1 | 15.3 |
| 4 −1 2 | 1.4382 | 64.77 | 2 | 95.7 | 2.0 | 54.6 | 15.6 |
| 3 1 −6 | 1.4329 | 65.04 | 2 | 102.5 | 2.2 | 64.2 | 21.5 |
| 0 4 7 | 1.4032 | 66.59 | 2 | 121.5 | 3.0 | 62.8 | 19.9 |
| −2 4 4 | 1.4016 | 66.68 | 2 | 102.7 | 2.1 | 58.6 | 17.3 |
| 5 1 0 | 1.3963 | 66.96 | 2 | 117.2 | 2.7 | 61.2 | 18.7 |
| −1 2 8 | 1.3746 | 68.16 | 2 | 64.1 | 0.8 | 67.0 | 21.9 |
| 4 1 −5 | 1.3660 | 68.65 | 2 | 113.6 | 2.4 | 73.8 | 26.3 |
| 1 0 8 | 1.3620 | 68.88 | 2 | 85.8 | 1.4 | 56.1 | 15.1 |
| 1 6 2 | 1.3601 | 68.99 | 2 | 180.1 | 6.1 | 72.9 | 25.5 |
| 4 −2 0 | 1.3596 | 69.02 | 2 | 114.1 | 2.4 | 76.3 | 27.9 |
| 0 2 −7 | 1.3556 | 69.26 | 2 | 107.6 | 2.2 | 70.8 | 24.0 |
| 5 3 3 | 1.3502 | 69.57 | 2 | 124.3 | 2.8 | 67.6 | 21.7 |
| 2 5 −3 | 1.3462 | 69.81 | 2 | 111.5 | 2.3 | 62.0 | 18.2 |
| 0 5 6 | 1.3461 | 69.81 | 2 | 140.1 | 3.6 | 69.2 | 22.6 |

### Limits

As a test, six supercells were drawn from the harmonic phonons' own distribution of displacements, with zero-point motion. This is the rms force that the harmonic constants miss in them, as a share of the whole, at the first of 100, 300 and 600 K where it passes 40%. The test's supercell is smaller than the phonons', and has harmonic constants of its own. A large share need not shift an element's mean frequency much.

| T (K) | All atoms of F2 | O | Si | Cu | Se | Sr |
| --- | --- | --- | --- | --- | --- | --- |
| 600 | 35% | 37% | 24% | 41% | 44% | 39% |

Texture, absorption, anomalous scattering and diffuse scattering are left out. The peaks' angles have no error bar, since the learned potential's relaxed structure is too far from DFT's for their lines to be compared. Each ordering is periodic, so lines that come only from its order would be weaker, broader or absent in a disordered sample. For these phonons DFT's structure of F2 was relaxed afresh in the learned potential, which changed it by 3.7% in volume and up to 0.48 Å in an atom's place. Only the thermal motion and expansion come from the result, which can differ from the search's structure too. For Se in F2 44% of the rms force isn't harmonic at 600 K, so that element's motion is rough from there. No separate long-range electric term is added to the phonons, so the splitting of longitudinal from transverse optical modes is missing at Γ and rough near it.

## Local structure and the atoms' vibrations of polymorph F2

The phonons here are calculated in the learned interatomic potential that was used for the structure search.

Total scattering and X-ray absorption fine structure see distances between atoms, blurred by vibration. Neighbours tend to move together, so the blur is less than their separate motions would give. For two atoms joined by the unit vector d, the mean square relative displacement is σ² = d·U₁·d + d·U₂·d − 2⟨(d·u₁)(d·u₂)⟩, where U is an atom's own mean square displacement and the last term is summed over all the phonons with their phases.

Polymorph F2's values are those of ordering F2-1 (P1, 44 atoms) alone. It stands for 100% of the weight at 300 K, which is its own and that of any other orderings that weren't calculated and are assigned to it. It is periodic, so disorder among the sites isn't included.

### Polymorph F2

The phonons are the learned potential's, from a supercell of 3080 atoms and a mesh of 8×8×6 wave vectors. Distances are those of its static structure, with no thermal expansion.

#### Near contacts

Each row is a set of contacts that symmetry makes equal, in the first shell of its two elements. Two elements are listed if their shortest distance is within 1.25 times the larger of their nearest-neighbour distances. A shell ends at the widest gap in their distances that begins within 1.35 times the shortest. σ² is in Å². The last column is the share of the two atoms' separate motion at 300 K that their moving together removes.

| Pair | Length (Å) | In the primitive cell | σ² at 20 K | σ² at 100 K | σ² at 200 K | σ² at 300 K | σ² at 450 K | σ² at 600 K | Correlation |
| --- | --- | --- | --- | --- | --- | --- | --- | --- | --- |
| Si–O | 1.576 | 1 | 0.0016 | 0.0016 | 0.0016 | 0.0016 | 0.0017 | 0.0019 | 91% |
| Si–O | 1.598 | 1 | 0.0017 | 0.0017 | 0.0017 | 0.0017 | 0.0019 | 0.0021 | 90% |
| Si–O | 1.602 | 1 | 0.0017 | 0.0017 | 0.0017 | 0.0018 | 0.0019 | 0.0021 | 89% |
| Si–O | 1.603 | 1 | 0.0017 | 0.0017 | 0.0017 | 0.0018 | 0.0019 | 0.0021 | 94% |
| Si–O | 1.608 | 1 | 0.0017 | 0.0017 | 0.0018 | 0.0018 | 0.0019 | 0.0022 | 89% |
| Si–O | 1.609 | 1 | 0.0017 | 0.0017 | 0.0017 | 0.0018 | 0.0020 | 0.0022 | 85% |
| Si–O | 1.620 | 1 | 0.0017 | 0.0017 | 0.0018 | 0.0018 | 0.0020 | 0.0023 | 89% |
| Si–O | 1.625 | 1 | 0.0018 | 0.0018 | 0.0019 | 0.0019 | 0.0021 | 0.0024 | 88% |
| Si–O | 1.629 | 1 | 0.0018 | 0.0018 | 0.0018 | 0.0019 | 0.0021 | 0.0024 | 88% |
| Si–O | 1.629 | 1 | 0.0018 | 0.0018 | 0.0019 | 0.0019 | 0.0021 | 0.0024 | 89% |
| Si–O | 1.631 | 1 | 0.0019 | 0.0019 | 0.0019 | 0.0019 | 0.0021 | 0.0024 | 89% |
| Si–O | 1.631 | 1 | 0.0018 | 0.0018 | 0.0019 | 0.0019 | 0.0021 | 0.0024 | 88% |
| Si–O | 1.631 | 1 | 0.0018 | 0.0018 | 0.0019 | 0.0019 | 0.0021 | 0.0024 | 89% |
| Si–O | 1.637 | 1 | 0.0018 | 0.0018 | 0.0018 | 0.0019 | 0.0021 | 0.0024 | 86% |
| Si–O | 1.638 | 1 | 0.0018 | 0.0018 | 0.0019 | 0.0019 | 0.0021 | 0.0024 | 86% |
| Si–O | 1.649 | 1 | 0.0019 | 0.0019 | 0.0019 | 0.0020 | 0.0022 | 0.0026 | 87% |
| Si–O | 1.654 | 1 | 0.0019 | 0.0019 | 0.0019 | 0.0020 | 0.0023 | 0.0026 | 86% |
| Si–O | 1.655 | 1 | 0.0019 | 0.0019 | 0.0020 | 0.0021 | 0.0023 | 0.0027 | 85% |
| Si–O | 1.657 | 1 | 0.0019 | 0.0019 | 0.0020 | 0.0020 | 0.0023 | 0.0026 | 87% |
| Si–O | 1.676 | 1 | 0.0020 | 0.0020 | 0.0021 | 0.0022 | 0.0025 | 0.0029 | 86% |
| Cu–O | 1.803 | 1 | 0.0020 | 0.0020 | 0.0021 | 0.0024 | 0.0029 | 0.0035 | 87% |
| Cu–O | 1.836 | 1 | 0.0022 | 0.0023 | 0.0024 | 0.0027 | 0.0033 | 0.0040 | 87% |
| Cu–O | 1.843 | 1 | 0.0023 | 0.0023 | 0.0025 | 0.0028 | 0.0035 | 0.0043 | 87% |
| Cu–O | 1.846 | 1 | 0.0023 | 0.0024 | 0.0026 | 0.0029 | 0.0037 | 0.0046 | 87% |
| Cu–O | 1.852 | 1 | 0.0023 | 0.0024 | 0.0026 | 0.0030 | 0.0038 | 0.0046 | 86% |
| Cu–O | 1.852 | 1 | 0.0023 | 0.0024 | 0.0026 | 0.0029 | 0.0037 | 0.0045 | 86% |
| Cu–O | 1.856 | 1 | 0.0023 | 0.0024 | 0.0026 | 0.0029 | 0.0037 | 0.0045 | 85% |
| Cu–O | 1.862 | 1 | 0.0024 | 0.0024 | 0.0026 | 0.0030 | 0.0038 | 0.0046 | 84% |
| Cu–O | 1.871 | 1 | 0.0024 | 0.0025 | 0.0028 | 0.0032 | 0.0040 | 0.0050 | 83% |
| Cu–O | 1.871 | 1 | 0.0025 | 0.0025 | 0.0028 | 0.0033 | 0.0043 | 0.0053 | 83% |
| Cu–O | 1.876 | 1 | 0.0025 | 0.0026 | 0.0028 | 0.0033 | 0.0042 | 0.0052 | 89% |
| Cu–O | 1.877 | 1 | 0.0025 | 0.0026 | 0.0028 | 0.0033 | 0.0042 | 0.0052 | 84% |
| Cu–O | 1.887 | 1 | 0.0028 | 0.0028 | 0.0032 | 0.0037 | 0.0049 | 0.0061 | 90% |
| Cu–O | 1.902 | 1 | 0.0027 | 0.0028 | 0.0032 | 0.0038 | 0.0050 | 0.0062 | 83% |
| Cu–O | 1.995 | 1 | 0.0033 | 0.0037 | 0.0047 | 0.0060 | 0.0082 | 0.0105 | 72% |
| Cu–O | 2.014 | 1 | 0.0037 | 0.0042 | 0.0054 | 0.0070 | 0.0098 | 0.0126 | 70% |
| Cu–O | 2.043 | 1 | 0.0036 | 0.0039 | 0.0051 | 0.0066 | 0.0091 | 0.0117 | 73% |
| Se–O | 1.637 | 1 | 0.0014 | 0.0014 | 0.0014 | 0.0015 | 0.0016 | 0.0019 | 93% |
| Se–O | 1.659 | 1 | 0.0015 | 0.0015 | 0.0015 | 0.0016 | 0.0018 | 0.0020 | 94% |
| Se–O | 1.687 | 1 | 0.0016 | 0.0016 | 0.0017 | 0.0017 | 0.0020 | 0.0023 | 93% |
| Se–O | 1.697 | 1 | 0.0017 | 0.0017 | 0.0017 | 0.0018 | 0.0020 | 0.0024 | 94% |
| Se–O | 1.709 | 1 | 0.0017 | 0.0017 | 0.0017 | 0.0018 | 0.0021 | 0.0025 | 94% |
| Se–O | 1.720 | 1 | 0.0018 | 0.0018 | 0.0018 | 0.0020 | 0.0023 | 0.0027 | 94% |
| Se–O | 1.723 | 1 | 0.0018 | 0.0018 | 0.0018 | 0.0019 | 0.0023 | 0.0027 | 91% |
| Se–O | 1.724 | 1 | 0.0018 | 0.0018 | 0.0018 | 0.0020 | 0.0023 | 0.0027 | 94% |
| Se–O | 1.752 | 1 | 0.0019 | 0.0019 | 0.0020 | 0.0021 | 0.0025 | 0.0030 | 92% |
| Sr–O | 2.383 | 1 | 0.0030 | 0.0032 | 0.0040 | 0.0051 | 0.0070 | 0.0090 | 72% |
| Sr–O | 2.401 | 1 | 0.0030 | 0.0033 | 0.0041 | 0.0053 | 0.0073 | 0.0093 | 70% |
| Sr–O | 2.457 | 1 | 0.0037 | 0.0041 | 0.0053 | 0.0070 | 0.0098 | 0.0126 | 74% |
| Sr–O | 2.490 | 1 | 0.0038 | 0.0045 | 0.0063 | 0.0085 | 0.0120 | 0.0156 | 64% |
| Sr–O | 2.505 | 1 | 0.0040 | 0.0044 | 0.0058 | 0.0076 | 0.0107 | 0.0139 | 66% |
| Sr–O | 2.513 | 1 | 0.0038 | 0.0044 | 0.0062 | 0.0083 | 0.0117 | 0.0152 | 62% |
| Sr–O | 2.517 | 1 | 0.0036 | 0.0042 | 0.0058 | 0.0078 | 0.0109 | 0.0142 | 70% |
| Sr–O | 2.518 | 1 | 0.0041 | 0.0047 | 0.0066 | 0.0088 | 0.0125 | 0.0163 | 62% |
| Sr–O | 2.525 | 1 | 0.0042 | 0.0049 | 0.0070 | 0.0094 | 0.0134 | 0.0175 | 66% |
| Sr–O | 2.525 | 1 | 0.0038 | 0.0049 | 0.0074 | 0.0103 | 0.0147 | 0.0193 | 54% |
| Sr–O | 2.563 | 1 | 0.0046 | 0.0053 | 0.0074 | 0.0101 | 0.0143 | 0.0187 | 72% |
| Sr–O | 2.573 | 1 | 0.0036 | 0.0041 | 0.0055 | 0.0073 | 0.0103 | 0.0134 | 56% |
| Sr–O | 2.584 | 1 | 0.0047 | 0.0055 | 0.0077 | 0.0105 | 0.0149 | 0.0195 | 51% |
| Sr–O | 2.589 | 1 | 0.0051 | 0.0058 | 0.0083 | 0.0113 | 0.0162 | 0.0213 | 62% |
| Sr–O | 2.602 | 1 | 0.0051 | 0.0060 | 0.0087 | 0.0119 | 0.0171 | 0.0224 | 59% |
| Sr–O | 2.615 | 1 | 0.0044 | 0.0060 | 0.0093 | 0.0129 | 0.0186 | 0.0245 | 49% |
| Sr–O | 2.628 | 1 | 0.0052 | 0.0064 | 0.0095 | 0.0132 | 0.0190 | 0.0250 | 42% |
| Sr–O | 2.631 | 1 | 0.0048 | 0.0067 | 0.0105 | 0.0148 | 0.0215 | 0.0282 | 42% |
| Sr–O | 2.634 | 1 | 0.0043 | 0.0055 | 0.0082 | 0.0113 | 0.0161 | 0.0211 | 59% |
| Sr–O | 2.638 | 1 | 0.0038 | 0.0045 | 0.0064 | 0.0086 | 0.0122 | 0.0159 | 47% |
| Sr–O | 2.647 | 1 | 0.0047 | 0.0057 | 0.0083 | 0.0114 | 0.0163 | 0.0213 | 47% |
| Sr–O | 2.710 | 1 | 0.0055 | 0.0071 | 0.0108 | 0.0151 | 0.0219 | 0.0289 | 30% |
| Sr–O | 2.714 | 1 | 0.0048 | 0.0062 | 0.0094 | 0.0131 | 0.0189 | 0.0248 | 45% |
| Sr–O | 2.782 | 1 | 0.0050 | 0.0071 | 0.0112 | 0.0158 | 0.0229 | 0.0302 | 35% |
| Sr–O | 2.822 | 1 | 0.0081 | 0.0122 | 0.0207 | 0.0298 | 0.0439 | 0.0582 | 29% |
| Sr–O | 2.840 | 1 | 0.0064 | 0.0106 | 0.0181 | 0.0262 | 0.0385 | 0.0509 | 27% |
| Sr–O | 2.846 | 1 | 0.0068 | 0.0104 | 0.0174 | 0.0250 | 0.0367 | 0.0485 | 16% |
| Sr–O | 2.872 | 1 | 0.0080 | 0.0130 | 0.0223 | 0.0323 | 0.0477 | 0.0632 | 13% |
| Sr–O | 3.022 | 1 | 0.0059 | 0.0115 | 0.0204 | 0.0296 | 0.0436 | 0.0578 | 1% |

Where a shell is narrow, a measurement sees its thermal σ² and the static variance of its lengths added together. By kind, and split at any gap of over 0.2 Å, these are:

| Pair | Contacts in the primitive cell | Mean length (Å) | Static variance (Å²) | Thermal σ² at 20 K (Å²) | At 300 K | Range of lengths (Å) | Range of σ² at 300 K |
| --- | --- | --- | --- | --- | --- | --- | --- |
| Si–O | 20 | 1.628 | 0.0005 | 0.0018 | 0.0019 | 1.576 to 1.676 | 0.0016 to 0.0022 |
| Cu–O | 17 | 1.887 | 0.0041 | 0.0026 | 0.0037 | 1.803 to 2.043 | 0.0024 to 0.0070 |
| Se–O | 9 | 1.701 | 0.0011 | 0.0017 | 0.0018 | 1.637 to 1.752 | 0.0015 to 0.0021 |
| Sr–O | 29 | 2.626 | 0.0217 | 0.0048 | 0.0134 | 2.383 to 3.022 | 0.0051 to 0.0323 |

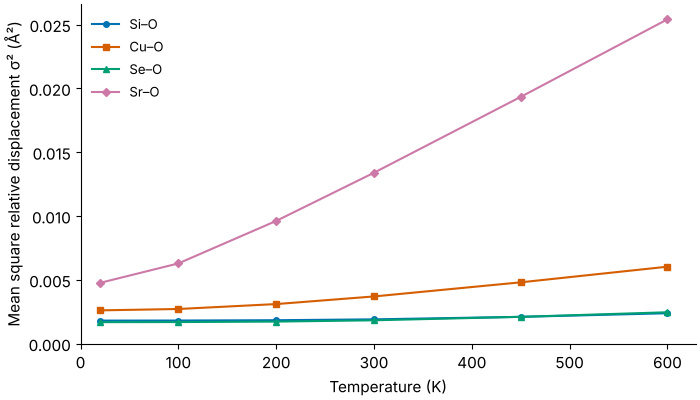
The mean σ² of each kind of near contact in F2. A stiff bond has a small value that rises slowly.

#### Pair distribution

Every pair within 13.5 Å adds a Gaussian of variance σ² at its distance. With ρᵢⱼ(r) the pairs of two elements per Å and per atom, each counted from both of its atoms, ρ the atoms per Å³ and w an element's weight, G(r) = Σ wᵢ·wⱼ·ρᵢⱼ(r)/(⟨w⟩²·r) − 4πr·ρ. Here ρ = 1/14.365. For X-rays w is taken as the atomic number, and for neutrons it is the natural element's scattering length in pymatgen's table. At 300 K, in 1/Å²:

| r (Å) | X-rays | neutrons |
| --- | --- | --- |
| 1.20 | −1.05 | −1.05 |
| 1.30 | −1.14 | −1.14 |
| 1.40 | −1.22 | −1.22 |
| 1.50 | −1.25 | −1.21 |
| 1.60 | 0.48 | 1.50 |
| 1.70 | 0.76 | 1.57 |
| 1.80 | −0.08 | 0.53 |
| 1.90 | −0.17 | 0.49 |
| 2.00 | −1.37 | −1.20 |
| 2.10 | −1.68 | −1.61 |
| 2.20 | −1.87 | −1.85 |
| 2.30 | −1.77 | −1.75 |
| 2.40 | −1.22 | −1.17 |
| 2.50 | −0.38 | 0.09 |
| 2.60 | 0.41 | 2.00 |
| 2.70 | 0.19 | 1.55 |
| 2.80 | −0.54 | −0.30 |
| 2.90 | −0.35 | −0.50 |
| 3.00 | 0.03 | −0.18 |
| 3.10 | 0.11 | −0.05 |
| 3.20 | 0.37 | 0.00 |
| 3.30 | 0.72 | −0.08 |
| 3.40 | 1.04 | −0.05 |
| 3.50 | 1.04 | −0.01 |
| 3.60 | 0.97 | 0.10 |
| 3.70 | 1.10 | 0.31 |
| 3.80 | 1.05 | 0.19 |
| 3.90 | 0.66 | −0.02 |
| 4.00 | 0.39 | −0.06 |
| 4.10 | 0.30 | 0.17 |
| 4.20 | 0.41 | 0.50 |
| 4.30 | 0.50 | 0.51 |
| 4.40 | 0.45 | 0.43 |
| 4.50 | 0.33 | 0.48 |
| 4.60 | 0.13 | 0.45 |
| 4.70 | −0.11 | 0.27 |
| 4.80 | −0.39 | 0.07 |
| 4.90 | −0.65 | −0.01 |
| 5.00 | −0.72 | 0.07 |
| 5.10 | −0.73 | 0.07 |
| 5.20 | −0.78 | −0.16 |
| 5.30 | −0.75 | −0.38 |
| 5.40 | −0.72 | −0.44 |
| 5.50 | −0.85 | −0.53 |
| 5.60 | −0.93 | −0.62 |
| 5.70 | −0.67 | −0.52 |
| 5.80 | −0.24 | −0.27 |
| 5.90 | 0.03 | −0.09 |
| 6.00 | 0.09 | −0.02 |
| 6.10 | 0.16 | 0.05 |
| 6.20 | 0.32 | 0.10 |
| 6.30 | 0.54 | 0.10 |
| 6.40 | 0.62 | 0.02 |
| 6.50 | 0.37 | −0.14 |
| 6.60 | 0.08 | −0.22 |
| 6.70 | 0.02 | −0.15 |
| 6.80 | 0.28 | 0.02 |
| 6.90 | 0.70 | 0.30 |
| 7.00 | 1.02 | 0.57 |
| 7.10 | 1.16 | 0.72 |
| 7.20 | 1.01 | 0.63 |
| 7.30 | 0.57 | 0.30 |
| 7.40 | 0.09 | −0.02 |
| 7.50 | −0.29 | −0.18 |
| 7.60 | −0.56 | −0.22 |
| 7.70 | −0.85 | −0.30 |
| 7.80 | −1.12 | −0.43 |
| 7.90 | −1.21 | −0.53 |
| 8.00 | −1.01 | −0.46 |

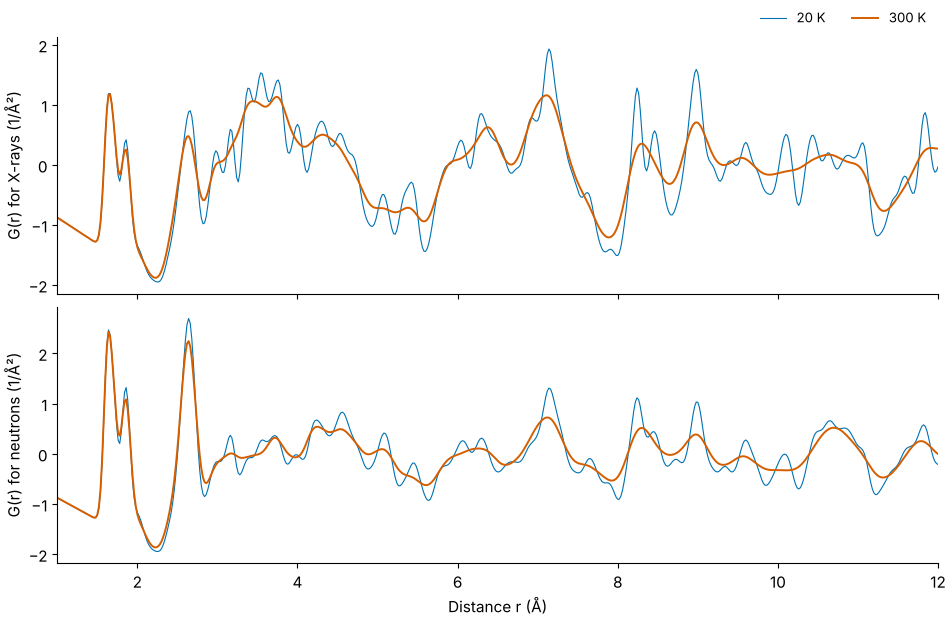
The reduced pair distribution function of F2 at 20 and 300 K, weighted for X-rays and for neutrons. The peaks' widths come from harmonic vibration alone, with no instrument's blur.

#### Kinetic energies and isotopes

An atom's kinetic energy K is half of its share of every mode's energy, and its mean force constant is its mass times its mean square angular frequency. K exceeds the classical 3kT/2 by an amount that, when hot, goes as the force constant over the mass, so among one element's sites the stiffest draws the heavy isotopes most. Modes too soft to count elsewhere are given their classical energy here. For a nominal isotope one unit heavier than the element's mean mass m, whether or not it has one, ln β = (K/kT − 3/2)/(m + 1), to first order in the mass. For the first site below at 300 K that is (60.593/25.852 − 1.5)/(16.00 + 1) = 49.64×10⁻³. Between two phases at equilibrium the difference of their 1000 ln β is the vibrational part of the fractionation, per thousand. In the heaviest elements the nucleus's size matters more.

| Element | Atoms | Nearest neighbour (Å) | K at 20 K (meV) | K at 300 K | K at 600 K | Force constant (N/m) | 1000 ln β at 300 K | At 600 K |
| --- | --- | --- | --- | --- | --- | --- | --- | --- |
| O | 1 | 1.602 | 48.824 | 60.593 | 90.087 | 337 | 49.64 | 14.26 |
| O | 1 | 1.609 | 48.332 | 62.267 | 91.789 | 395 | 53.45 | 16.19 |
| O | 1 | 1.631 | 47.079 | 58.607 | 88.718 | 297 | 45.12 | 12.70 |
| O | 1 | 1.608 | 46.493 | 59.060 | 89.185 | 313 | 46.15 | 13.23 |
| O | 1 | 1.620 | 50.246 | 62.988 | 92.039 | 399 | 55.09 | 16.48 |
| O | 1 | 1.654 | 51.168 | 62.555 | 91.364 | 374 | 54.11 | 15.71 |
| O | 1 | 1.720 | 41.177 | 55.465 | 86.852 | 246 | 37.97 | 10.58 |
| O | 1 | 1.687 | 39.469 | 54.258 | 86.192 | 229 | 35.22 | 9.83 |
| O | 1 | 1.631 | 47.985 | 59.555 | 89.335 | 315 | 47.28 | 13.40 |
| O | 1 | 1.598 | 42.643 | 56.665 | 87.872 | 279 | 40.70 | 11.74 |
| O | 1 | 1.697 | 38.673 | 53.954 | 86.025 | 225 | 34.53 | 9.64 |
| O | 1 | 1.649 | 49.689 | 61.826 | 91.064 | 368 | 52.45 | 15.37 |
| O | 1 | 1.752 | 45.017 | 57.078 | 87.642 | 266 | 41.64 | 11.48 |
| O | 1 | 1.709 | 40.344 | 55.009 | 86.579 | 239 | 36.93 | 10.27 |
| O | 1 | 1.629 | 46.256 | 58.531 | 88.738 | 299 | 44.95 | 12.72 |
| O | 1 | 1.631 | 46.088 | 58.928 | 89.038 | 308 | 45.85 | 13.06 |
| O | 1 | 1.637 | 37.677 | 55.252 | 87.128 | 259 | 37.49 | 10.89 |
| O | 1 | 1.625 | 44.434 | 57.548 | 88.190 | 284 | 42.71 | 12.10 |
| O | 1 | 1.603 | 47.232 | 60.450 | 90.173 | 342 | 49.32 | 14.36 |
| O | 1 | 1.638 | 50.691 | 62.319 | 91.229 | 370 | 53.57 | 15.56 |
| O | 1 | 1.659 | 41.209 | 56.013 | 87.339 | 262 | 39.22 | 11.13 |
| O | 1 | 1.723 | 41.828 | 55.703 | 86.949 | 248 | 38.51 | 10.69 |
| O | 1 | 1.576 | 43.788 | 58.374 | 89.054 | 314 | 44.59 | 13.08 |
| O | 1 | 1.724 | 41.481 | 55.688 | 86.926 | 247 | 38.48 | 10.66 |
| Si | 1 | 1.576 | 55.053 | 65.783 | 93.446 | 761 | 35.92 | 10.57 |
| Si | 1 | 1.608 | 54.503 | 65.108 | 92.935 | 732 | 35.02 | 10.23 |
| Si | 1 | 1.602 | 55.791 | 65.992 | 93.510 | 762 | 36.19 | 10.61 |
| Si | 1 | 1.598 | 55.237 | 65.719 | 93.337 | 753 | 35.83 | 10.49 |
| Si | 1 | 1.625 | 54.135 | 64.876 | 92.765 | 723 | 34.71 | 10.11 |
| Cu | 1 | 1.995 | 12.626 | 40.603 | 78.492 | 95 | 1.09 | 0.28 |
| Cu | 1 | 1.856 | 14.599 | 41.803 | 79.160 | 165 | 1.81 | 0.48 |
| Cu | 1 | 1.803 | 15.731 | 42.425 | 79.517 | 203 | 2.19 | 0.59 |
| Cu | 1 | 1.846 | 14.443 | 41.817 | 79.169 | 166 | 1.82 | 0.48 |
| Cu | 1 | 1.877 | 15.009 | 41.641 | 79.054 | 154 | 1.72 | 0.45 |
| Cu | 1 | 1.843 | 15.103 | 42.025 | 79.282 | 178 | 1.95 | 0.52 |
| Cu | 1 | 1.876 | 13.771 | 41.589 | 79.039 | 152 | 1.68 | 0.44 |
| Cu | 1 | 1.871 | 14.670 | 41.742 | 79.122 | 161 | 1.78 | 0.47 |
| Se | 1 | 1.687 | 23.762 | 46.716 | 81.958 | 575 | 3.84 | 1.06 |
| Se | 1 | 1.637 | 24.030 | 46.728 | 81.985 | 580 | 3.85 | 1.07 |
| Se | 1 | 1.659 | 23.586 | 46.661 | 81.935 | 572 | 3.81 | 1.06 |
| Sr | 1 | 2.490 | 12.113 | 40.295 | 78.326 | 108 | 0.66 | 0.17 |
| Sr | 1 | 2.383 | 12.157 | 40.307 | 78.333 | 109 | 0.67 | 0.17 |
| Sr | 1 | 2.401 | 13.299 | 40.547 | 78.457 | 126 | 0.77 | 0.20 |
| Sr | 1 | 2.457 | 11.697 | 40.217 | 78.288 | 102 | 0.63 | 0.16 |

### Limits

As a test, six supercells were drawn from the harmonic phonons' own distribution of displacements, with zero-point motion. This is the rms force that the harmonic constants miss in them, as a share of the whole, at the first of 100, 300 and 600 K where it passes 40%. The test's supercell is smaller than the phonons', and has harmonic constants of its own. A large share need not shift an element's mean frequency much.

| T (K) | All atoms of F2 | O | Si | Cu | Se | Sr |
| --- | --- | --- | --- | --- | --- | --- |
| 600 | 35% | 37% | 24% | 41% | 44% | 39% |

The motion is harmonic, so the peaks are symmetric. These values have no error bar of their own. For these phonons DFT's structure of F2 was relaxed afresh in the learned potential, which changed it by 3.7% in volume and up to 0.48 Å in an atom's place. The phonons are those of the result, which can differ from the search's structure too. For Se in F2 44% of the rms force isn't harmonic at 600 K, so that element's motion is rough from there. No separate long-range electric term is added to the phonons, so the splitting of longitudinal from transverse optical modes is missing at Γ and rough near it.

## Carrier masses of Sr4Cu8Si5Se3O24 (F2)

The bands are VASP's, in r²SCAN, with a Hubbard U where the polymorph has one.

The values are those of state F2-1, which stands for the polymorph.

### The bands

The cell, in Å, is the one relaxed in r²SCAN+rVV10, with 44 atoms. Tensors below are in its Cartesian frame, directions in square brackets are the nearest short multiples of its vectors, within 8°, and k-points are fractions of its reciprocal vectors.

```
    7.0625     0.0797     0.0659
    2.7455     7.7703    -0.1021
    0.5587     3.0310    11.1072
```

The density was found in r²SCAN without spin–orbit coupling, in VASP, with plane waves to 500 eV on a 4×4×3 mesh. rVV10, which serves the forces, is left out.

VASP printed these iterations, with the energy, its change and the residuals:

```
       N       E                     dE             d eps       ncg     rms          rms(c)
DAV:   1    -0.482372219549E+03   -0.48237E+03   -0.70405E+00 13000   0.166E+01    0.163E+01
DAV:   2    -0.482372122648E+03    0.96901E-04   -0.32409E+00 11848   0.172E+01    0.114E+01
DAV:   3    -0.482409666290E+03   -0.37544E-01   -0.20146E+00 12128   0.171E+01    0.722E+00
DAV:   4    -0.482305156470E+03    0.10451E+00   -0.10934E+00 13880   0.117E+01    0.222E+00
DAV:   5    -0.482269672080E+03    0.35484E-01   -0.23425E-01 12200   0.467E+00    0.124E+00
DAV:   6    -0.482274011207E+03   -0.43391E-02   -0.93287E-02 17752   0.153E+00    0.116E+00
DAV:   7    -0.482273802257E+03    0.20895E-03   -0.14021E-02 15616   0.922E-01    0.580E-01
DAV:   8    -0.482273549685E+03    0.25257E-03   -0.62811E-03 13568   0.595E-01    0.356E-01
DAV:   9    -0.482273504779E+03    0.44906E-04   -0.33833E-03 13240   0.408E-01    0.150E-01
DAV:  10    -0.482273484006E+03    0.20773E-04   -0.82424E-04 10728   0.234E-01    0.101E-01
DAV:  11    -0.482273473386E+03    0.10619E-04   -0.26483E-04  9368   0.845E-02    0.745E-02
DAV:  12    -0.482273459422E+03    0.13964E-04   -0.92923E-05  6880   0.812E-02    0.415E-02
DAV:  13    -0.482273458982E+03    0.44077E-06   -0.56445E-05  6656   0.518E-02
   1 F= -.48227346E+03 E0= -.48227346E+03  d E =-.130271E-27
```

Transport needs the bands' slopes within a few kT of each edge, which a uniform mesh smooths over where a valley is narrow. So the levels were found on a 6×6×4 mesh. No band bends sharply enough near an edge to need a finer spacing there. The mesh has 76 distinct k-points. 19 valence and 4 conduction bands come within 1.2 eV of the edges, and BoltzTraP2 fitted each by a Fourier series that reaches 83 Å in real space. The density, the levels and the fit took 3001 s on 16 CPUs (AMD EPYC).

These are the levels in eV that VASP returned at those k-points, beginning with the nearest to either edge. V1 is the highest valence level and C1 the lowest conduction level.

| k | V3 | V2 | V1 | C1 | C2 | C3 |
| --- | --- | --- | --- | --- | --- | --- |
| (0, 0.5, 0.5) | 3.7169 | 4.0100 | 4.1208 | 5.8178 | 6.6773 | 6.8166 |
| (0, 0.5, 0) | 3.7290 | 4.0122 | 4.1258 | 5.8349 | 6.6650 | 6.8628 |
| (0, 0.5, 0.25) | 3.7244 | 4.0111 | 4.1233 | 5.8264 | 6.6706 | 6.8385 |
| (0, 0.333, 0.5) | 3.6930 | 4.0178 | 4.1125 | 5.8243 | 6.6516 | 6.7793 |
| (0.167, 0.5, 0) | 3.7061 | 4.0259 | 4.1182 | 5.8537 | 6.6399 | 6.8289 |
| (0.167, 0.5, −0.25) | 3.7001 | 4.0223 | 4.1177 | 5.8450 | 6.6454 | 6.8211 |
| (0.167, −0.333, 0) | 3.7162 | 4.0069 | 4.1167 | 5.8441 | 6.6666 | 6.7740 |
| (0, 0.333, 0) | 3.7035 | 4.0189 | 4.1165 | 5.8376 | 6.6582 | 6.8259 |
| (0.167, −0.333, −0.25) | 3.7107 | 4.0026 | 4.1164 | 5.8371 | 6.6682 | 6.7503 |
| (0, 0.333, −0.25) | 3.6986 | 4.0204 | 4.1148 | 5.8302 | 6.6525 | 6.8155 |
| (0.167, 0.5, 0.25) | 3.7035 | 4.0271 | 4.1144 | 5.8488 | 6.6408 | 6.8014 |
| (0, 0.333, 0.25) | 3.7004 | 4.0163 | 4.1143 | 5.8318 | 6.6581 | 6.7824 |
| (0.167, −0.333, 0.25) | 3.7125 | 4.0101 | 4.1143 | 5.8395 | 6.6657 | 6.7561 |
| (0.167, −0.333, 0.5) | 3.7050 | 4.0058 | 4.1140 | 5.8325 | 6.6674 | 6.7352 |
| (0.167, 0.5, 0.5) | 3.6951 | 4.0235 | 4.1139 | 5.8400 | 6.6465 | 6.7938 |
| (0.333, −0.333, −0.25) | 3.6689 | 4.0195 | 4.1057 | 5.8749 | 6.5474 | 6.8064 |
| (0.167, 0.333, −0.25) | 3.6605 | 4.0414 | 4.1055 | 5.8632 | 6.6032 | 6.8182 |
| (0.167, 0.333, 0) | 3.6654 | 4.0428 | 4.1054 | 5.8684 | 6.6144 | 6.8038 |
| (0.333, −0.333, 0.5) | 3.6672 | 4.0221 | 4.1044 | 5.8757 | 6.5414 | 6.7886 |
| (0.333, −0.333, 0) | 3.6781 | 4.0251 | 4.1042 | 5.8811 | 6.5470 | 6.8087 |
| (0.333, 0.5, −0.25) | 3.6431 | 4.0474 | 4.1041 | 5.8940 | 6.5539 | 6.8074 |
| (0.167, −0.167, −0.25) | 3.6781 | 4.0060 | 4.1033 | 5.8442 | 6.6120 | 6.7207 |
| (0.333, −0.333, 0.25) | 3.6769 | 4.0278 | 4.1028 | 5.8819 | 6.5409 | 6.7910 |
| (0.167, −0.167, 0) | 3.6835 | 4.0083 | 4.1026 | 5.8456 | 6.6172 | 6.7466 |
| (0.333, 0.5, 0) | 3.6491 | 4.0537 | 4.1023 | 5.8999 | 6.5484 | 6.8133 |
| (0.333, −0.167, 0.5) | 3.6709 | 3.9967 | 4.1023 | 5.8653 | 6.5107 | 6.7660 |
| (0.167, 0.333, 0.5) | 3.6590 | 4.0403 | 4.1020 | 5.8607 | 6.6025 | 6.7827 |
| (0.167, 0.333, 0.25) | 3.6656 | 4.0417 | 4.1019 | 5.8658 | 6.6158 | 6.7645 |
| (0.167, −0.167, 0.5) | 3.6740 | 4.0097 | 4.1019 | 5.8427 | 6.6174 | 6.7225 |
| (0.333, −0.167, −0.25) | 3.6715 | 3.9944 | 4.1017 | 5.8625 | 6.5097 | 6.7762 |
| (0.167, −0.167, 0.25) | 3.6797 | 4.0121 | 4.1011 | 5.8440 | 6.6215 | 6.7528 |
| (0.333, 0.5, 0.5) | 3.6440 | 4.0485 | 4.1005 | 5.8928 | 6.5528 | 6.7858 |
| (0.333, −0.167, 0.25) | 3.6796 | 4.0009 | 4.0991 | 5.8666 | 6.5155 | 6.7789 |
| (0.333, −0.167, 0) | 3.6813 | 3.9987 | 4.0986 | 5.8638 | 6.5145 | 6.7895 |
| (0.333, 0.5, 0.25) | 3.6505 | 4.0551 | 4.0984 | 5.8986 | 6.5473 | 6.7901 |
| (0.333, 0.333, −0.25) | 3.6203 | 4.0538 | 4.0977 | 5.9157 | 6.5167 | 6.8170 |
| (0.5, 0, 0.5) | 3.6531 | 3.9913 | 4.0975 | 5.8833 | 6.4391 | 6.7936 |
| (0.5, 0.167, 0.5) | 3.6394 | 4.0115 | 4.0970 | 5.9003 | 6.4472 | 6.8039 |
| (0, 0.167, 0) | 3.6579 | 4.0302 | 4.0968 | 5.8489 | 6.6411 | 6.7329 |
| (0, 0.167, −0.25) | 3.6539 | 4.0340 | 4.0953 | 5.8475 | 6.6135 | 6.8053 |
| (0, 0.167, 0.5) | 3.6509 | 4.0333 | 4.0938 | 5.8477 | 6.5951 | 6.7909 |
| (0.5, 0.333, 0.5) | 3.6177 | 4.0452 | 4.0958 | 5.9216 | 6.4725 | 6.8177 |
| (0.333, 0.333, 0.5) | 3.6261 | 4.0514 | 4.0955 | 5.9141 | 6.5213 | 6.7992 |
| (0, 0.167, 0.25) | 3.6558 | 4.0294 | 4.0953 | 5.8491 | 6.6131 | 6.7421 |
| (0.5, 0.5, 0.5) | 3.6089 | 4.0596 | 4.0950 | 5.9253 | 6.4941 | 6.7963 |
| (0.333, 0, 0.5) | 3.6507 | 4.0054 | 4.0948 | 5.8828 | 6.4807 | 6.7769 |
| (0.5, 0.333, −0.25) | 3.6204 | 4.0510 | 4.0944 | 5.9260 | 6.4663 | 6.8186 |
| (0.333, 0, −0.25) | 3.6479 | 4.0054 | 4.0943 | 5.8810 | 6.4746 | 6.7729 |
| (0.5, 0.167, −0.25) | 3.6435 | 4.0160 | 4.0942 | 5.9018 | 6.4445 | 6.8028 |
| (0.333, 0.333, 0) | 3.6228 | 4.0590 | 4.0941 | 5.9155 | 6.5214 | 6.7966 |
| (0.5, 0.5, 0.25) | 3.6081 | 4.0644 | 4.0940 | 5.9272 | 6.4916 | 6.8048 |
| (0.5, 0, 0.25) | 3.6528 | 3.9931 | 4.0939 | 5.8787 | 6.4395 | 6.8018 |
| (0.5, 0.167, 0.25) | 3.6349 | 4.0121 | 4.0937 | 5.8933 | 6.4510 | 6.8149 |
| (0.5, 0.333, 0.25) | 3.6127 | 4.0477 | 4.0934 | 5.9181 | 6.4773 | 6.8193 |
| (0.5, 0.5, 0) | 3.6087 | 4.0700 | 4.0921 | 5.9293 | 6.4890 | 6.8159 |
| (0.333, 0.333, 0.25) | 3.6286 | 4.0567 | 4.0918 | 5.9138 | 6.5271 | 6.7797 |
| (0.5, 0.333, 0) | 3.6176 | 4.0539 | 4.0916 | 5.9225 | 6.4711 | 6.8205 |
| (0.333, 0.167, −0.25) | 3.6214 | 4.0365 | 4.0914 | 5.9152 | 6.4762 | 6.7924 |
| (0.333, 0.167, 0.5) | 3.6297 | 4.0336 | 4.0913 | 5.9147 | 6.4803 | 6.8180 |
| (0.333, 0, 0.25) | 3.6555 | 4.0069 | 4.0912 | 5.8773 | 6.4824 | 6.8009 |
| (0.5, 0.167, 0) | 3.6406 | 4.0168 | 4.0908 | 5.8948 | 6.4483 | 6.8130 |
| (0.333, 0, 0) | 3.6538 | 4.0069 | 4.0906 | 5.8755 | 6.4764 | 6.7947 |
| (0.167, 0.167, −0.25) | 3.6312 | 4.0441 | 4.0905 | 5.8824 | 6.5642 | 6.7921 |
| (0.5, 0, 0) | 3.6525 | 3.9951 | 4.0902 | 5.8741 | 6.4400 | 6.8103 |
| (0.167, 0.167, 0) | 3.6359 | 4.0427 | 4.0901 | 5.8798 | 6.5867 | 6.7380 |
| (0.167, 0, −0.25) | 3.6387 | 4.0280 | 4.0895 | 5.8719 | 6.5634 | 6.7367 |
| (0.167, 0, 0) | 3.6455 | 4.0268 | 4.0887 | 5.8672 | 6.5669 | 6.7493 |
| (0.167, 0.167, 0.5) | 3.6354 | 4.0433 | 4.0881 | 5.8840 | 6.5536 | 6.8094 |
| (0.333, 0.167, 0) | 3.6228 | 4.0381 | 4.0880 | 5.9087 | 6.4804 | 6.7894 |
| (0.167, 0, 0.5) | 3.6408 | 4.0301 | 4.0879 | 5.8735 | 6.5598 | 6.7672 |
| (0.333, 0.167, 0.25) | 3.6323 | 4.0351 | 4.0879 | 5.9081 | 6.4849 | 6.8137 |
| (0.167, 0.167, 0.25) | 3.6410 | 4.0419 | 4.0877 | 5.8813 | 6.5727 | 6.7611 |
| (0.167, 0, 0.25) | 3.6463 | 4.0290 | 4.0869 | 5.8687 | 6.5629 | 6.7852 |
| (0, 0, 0) | 3.6370 | 4.0350 | 4.0863 | 5.8582 | 6.6105 | 6.7074 |
| (0, 0, 0.25) | 3.6350 | 4.0380 | 4.0847 | 5.8616 | 6.5835 | 6.7585 |
| (0, 0, 0.5) | 3.6335 | 4.0410 | 4.0831 | 5.8651 | 6.5668 | 6.8091 |

BoltzTraP2 returned 4.1258 eV for the valence band's top and 5.8178 eV for the conduction band's bottom. Their difference is a gap of 1.692 eV, against 1.701 eV in the run that relaxed the cell, which had rVV10 and other settings. A semilocal gap is too narrow, and a hybrid functional widens it by mixing in exact exchange. In separate runs in our DFT code, the dielectric-dependent hybrid of r²SCAN made this state's gap 2.268 eV wider than r²SCAN did, so for transport the two sides were moved that much further apart. That matters only for carriers that heat excites across it, and leaves the masses as they are.

A series can swing between its points, so 32 further k-points beside the edges were calculated and kept out of the fit:

| k | V1 calculated | V1 fitted | C1 calculated | C1 fitted |
| --- | --- | --- | --- | --- |
| (−0.005, 0.341, 0.268) | 4.1150 | 4.1150 | 5.8302 | 5.8302 |
| (0.026, 0.315, 0.263) | 4.1106 | 4.1106 | 5.8357 | 5.8357 |
| (0.016, 0.381, 0.202) | 4.1183 | 4.1183 | 5.8327 | 5.8326 |
| (0.068, 0.295, 0.162) | 4.1068 | 4.1068 | 5.8475 | 5.8474 |
| (−0.005, 0.341, −0.482) | 4.1134 | 4.1134 | 5.8233 | 5.8233 |
| (0.026, 0.315, −0.487) | 4.1093 | 4.1093 | 5.8292 | 5.8293 |
| (0.016, 0.381, 0.452) | 4.1158 | 4.1158 | 5.8227 | 5.8227 |
| (0.068, 0.295, 0.412) | 4.1044 | 4.1044 | 5.8407 | 5.8408 |
| (−0.005, 0.341, −0.232) | 4.1159 | 4.1159 | 5.8302 | 5.8302 |
| (0.026, 0.315, −0.237) | 4.1119 | 4.1118 | 5.8346 | 5.8347 |
| (0.016, 0.381, −0.298) | 4.1178 | 4.1178 | 5.8266 | 5.8267 |
| (0.068, 0.295, −0.338) | 4.1061 | 4.1061 | 5.8406 | 5.8408 |
| (−0.005, −0.493, 0.018) | 4.1257 | 4.1258 | 5.8348 | 5.8349 |
| (0.026, 0.481, 0.013) | 4.1253 | 4.1253 | 5.8356 | 5.8356 |
| (0.016, −0.453, −0.048) | 4.1250 | 4.1250 | 5.8346 | 5.8345 |
| (0.068, 0.462, −0.088) | 4.1232 | 4.1232 | 5.8375 | 5.8375 |
| (−0.005, −0.493, 0.268) | 4.1231 | 4.1231 | 5.8253 | 5.8254 |
| (0.026, 0.481, 0.263) | 4.1223 | 4.1223 | 5.8269 | 5.8269 |
| (0.016, −0.453, 0.202) | 4.1234 | 4.1234 | 5.8289 | 5.8289 |
| (0.068, 0.462, 0.162) | 4.1214 | 4.1214 | 5.8365 | 5.8363 |
| (−0.005, −0.493, −0.482) | 4.1207 | 4.1208 | 5.8179 | 5.8179 |
| (0.026, 0.481, −0.487) | 4.1204 | 4.1204 | 5.8187 | 5.8187 |
| (0.016, −0.453, 0.452) | 4.1203 | 4.1204 | 5.8185 | 5.8185 |
| (0.068, 0.462, 0.412) | 4.1183 | 4.1184 | 5.8250 | 5.8250 |
| (0.162, −0.493, 0.018) | 4.1187 | 4.1187 | 5.8524 | 5.8523 |
| (0.193, 0.481, 0.013) | 4.1150 | 4.1149 | 5.8615 | 5.8615 |
| (0.183, −0.453, −0.048) | 4.1185 | 4.1185 | 5.8530 | 5.8530 |
| (0.235, 0.462, −0.088) | 4.1110 | 4.1111 | 5.8727 | 5.8727 |
| (0.162, −0.493, −0.232) | 4.1185 | 4.1185 | 5.8442 | 5.8442 |
| (0.193, 0.481, −0.237) | 4.1151 | 4.1151 | 5.8536 | 5.8536 |
| (0.183, −0.453, −0.298) | 4.1171 | 4.1171 | 5.8435 | 5.8435 |
| (0.235, 0.462, −0.338) | 4.1094 | 4.1094 | 5.8649 | 5.8650 |

Over all the bands, weighted by how near each level is to its edge, the root mean square miss is 0.1 meV. The series doesn't overshoot the calculated edges.

### Valleys and band edges

A valley is a minimum of a band's distance from the gap. Minima with a barrier of under 15 meV between them count as one valley, which is placed at a point of symmetry if it holds one, and its depth is that of its lowest point. These lie within 0.3 eV of their edge. Copies are those that symmetry makes, less any that are joined in that way, and more copies or bands hold more carriers at the same energy.

| Carriers | k | Depth (eV) | Copies | Bands |
| --- | --- | --- | --- | --- |
| holes | (0, 0.5, 0) | 0.000 | 1 | 1 |
| holes | (0.5, 0.5, 0) | 0.056 | 1 | 1 |
| electrons | (0, 0.5, 0.5) | 0.000 | 1 | 1 |

The highest valence band is 0.04 eV wide among the calculated points, and the lowest conduction band 0.11 eV.

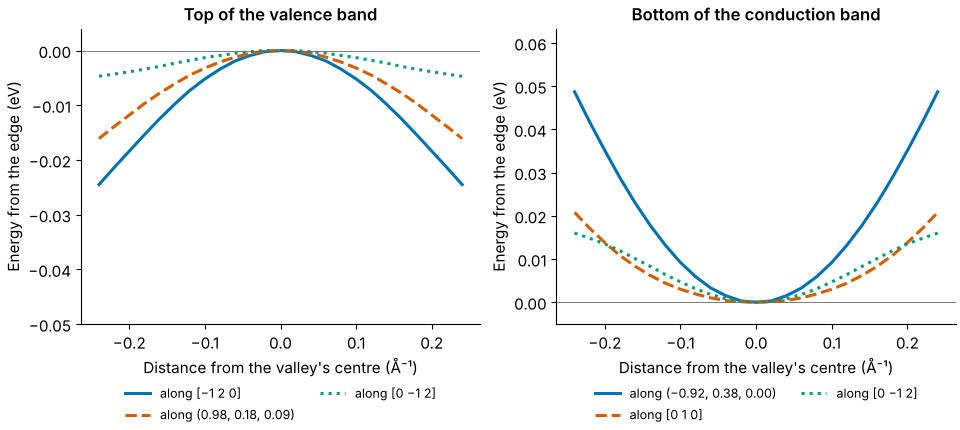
The interpolated bands of Sr4Cu8Si5Se3O24 (F2) near each edge, in r²SCAN, along the three principal axes of that side's conductivity. Thick lines are the band at the edge, and thin ones any of the next three that come into view. The two panels have their own scales.

The band at the holes' edge, in eV from that edge, through k = (0, 0.5, 0):

| Distance (Å⁻¹) | Along [−1 2 0] | Along (0.98, 0.18, 0.09) | Along [0 −1 2] |
| --- | --- | --- | --- |
| −0.24 | −0.0245 | −0.0161 | −0.0047 |
| −0.22 | −0.0214 | −0.0139 | −0.0043 |
| −0.20 | −0.0184 | −0.0118 | −0.0039 |
| −0.18 | −0.0154 | −0.0097 | −0.0034 |
| −0.16 | −0.0125 | −0.0078 | −0.0029 |
| −0.14 | −0.0098 | −0.0061 | −0.0023 |
| −0.12 | −0.0073 | −0.0045 | −0.0018 |
| −0.10 | −0.0052 | −0.0032 | −0.0013 |
| −0.08 | −0.0034 | −0.0021 | −0.0009 |
| −0.06 | −0.0019 | −0.0012 | −0.0005 |
| −0.04 | −0.0009 | −0.0005 | −0.0002 |
| −0.02 | −0.0002 | −0.0001 | 0.0000 |
| 0.00 | 0.0000 | 0.0000 | 0.0000 |
| 0.02 | −0.0002 | −0.0001 | 0.0000 |
| 0.04 | −0.0009 | −0.0005 | −0.0002 |
| 0.06 | −0.0019 | −0.0012 | −0.0005 |
| 0.08 | −0.0034 | −0.0021 | −0.0009 |
| 0.10 | −0.0052 | −0.0032 | −0.0013 |
| 0.12 | −0.0073 | −0.0045 | −0.0018 |
| 0.14 | −0.0098 | −0.0061 | −0.0023 |
| 0.16 | −0.0125 | −0.0078 | −0.0029 |
| 0.18 | −0.0154 | −0.0097 | −0.0034 |
| 0.20 | −0.0184 | −0.0118 | −0.0039 |
| 0.22 | −0.0214 | −0.0139 | −0.0043 |
| 0.24 | −0.0245 | −0.0161 | −0.0047 |

Its rise is its mean move away from the gap at ±0.04 Å⁻¹, and a parabola has m/mₑ = 3.81 eV Å² × k² over that rise. These masses are the fitted series' at this one point, and the next section's average over all the warm carriers.

| Along | Rise (meV) | Mass (mₑ) |
| --- | --- | --- |
| [−1 2 0] | 0.90 | 6.8 |
| (0.98, 0.18, 0.09) | 0.50 | 12 |
| [0 −1 2] | 0.20 | flat |

The band at the electrons' edge, in eV from that edge, through k = (0, 0.5, 0.5):

| Distance (Å⁻¹) | Along (−0.92, 0.38, 0.00) | Along [0 1 0] | Along [0 −1 2] |
| --- | --- | --- | --- |
| −0.24 | 0.0487 | 0.0208 | 0.0160 |
| −0.22 | 0.0417 | 0.0171 | 0.0148 |
| −0.20 | 0.0351 | 0.0138 | 0.0135 |
| −0.18 | 0.0288 | 0.0108 | 0.0119 |
| −0.16 | 0.0230 | 0.0083 | 0.0101 |
| −0.14 | 0.0178 | 0.0062 | 0.0083 |
| −0.12 | 0.0132 | 0.0044 | 0.0064 |
| −0.10 | 0.0092 | 0.0030 | 0.0047 |
| −0.08 | 0.0059 | 0.0019 | 0.0031 |
| −0.06 | 0.0033 | 0.0010 | 0.0018 |
| −0.04 | 0.0015 | 0.0004 | 0.0008 |
| −0.02 | 0.0003 | 0.0001 | 0.0002 |
| 0.00 | 0.0000 | 0.0000 | 0.0000 |
| 0.02 | 0.0003 | 0.0001 | 0.0002 |
| 0.04 | 0.0015 | 0.0004 | 0.0008 |
| 0.06 | 0.0033 | 0.0010 | 0.0018 |
| 0.08 | 0.0059 | 0.0019 | 0.0031 |
| 0.10 | 0.0092 | 0.0030 | 0.0047 |
| 0.12 | 0.0132 | 0.0044 | 0.0064 |
| 0.14 | 0.0178 | 0.0062 | 0.0083 |
| 0.16 | 0.0230 | 0.0083 | 0.0101 |
| 0.18 | 0.0288 | 0.0108 | 0.0119 |
| 0.20 | 0.0351 | 0.0138 | 0.0135 |
| 0.22 | 0.0417 | 0.0171 | 0.0148 |
| 0.24 | 0.0487 | 0.0208 | 0.0160 |

Its rises and masses are found in the same way.

| Along | Rise (meV) | Mass (mₑ) |
| --- | --- | --- |
| (−0.92, 0.38, 0.00) | 1.50 | 4.1 |
| [0 1 0] | 0.40 | 15 |
| [0 −1 2] | 0.80 | 7.6 |

### Effective masses

The mass that counts for conduction averages over every valley and band that the carriers occupy. With one time τ between collisions, σ = ne²τ/m, so the calculated σ/τ and n give the tensor 1/m without any knowledge of τ.

For holes at 300 K, BoltzTraP2 returned these densities and conductivities, with σ/τ in 10¹⁶ S/(m s):

| Fermi level into the band (eV) | Holes per cm³ | xx | xy | xz | yy | yz | zz |
| --- | --- | --- | --- | --- | --- | --- | --- |
| −0.300 | 1.26×10¹⁶ | 0.0005 | −0.0001 | 0.0000 | 0.0011 | 0.0000 | 0.0001 |
| −0.280 | 2.74×10¹⁶ | 0.0010 | −0.0003 | 0.0001 | 0.0024 | 0.0000 | 0.0001 |
| −0.260 | 5.93×10¹⁶ | 0.0022 | −0.0006 | 0.0002 | 0.0052 | 0.0000 | 0.0003 |
| −0.240 | 1.29×10¹⁷ | 0.0047 | −0.0012 | 0.0004 | 0.0112 | −0.0001 | 0.0006 |
| −0.220 | 2.79×10¹⁷ | 0.0102 | −0.0026 | 0.0008 | 0.0243 | −0.0002 | 0.0014 |
| −0.200 | 6.04×10¹⁷ | 0.0220 | −0.0057 | 0.0018 | 0.0526 | −0.0004 | 0.0030 |
| −0.180 | 1.31×10¹⁸ | 0.0477 | −0.0124 | 0.0039 | 0.1141 | −0.0009 | 0.0065 |
| −0.160 | 2.84×10¹⁸ | 0.1033 | −0.0268 | 0.0085 | 0.2470 | −0.0019 | 0.0141 |
| −0.140 | 6.14×10¹⁸ | 0.2235 | −0.0580 | 0.0183 | 0.5345 | −0.0041 | 0.0305 |
| −0.120 | 1.33×10¹⁹ | 0.4823 | −0.1255 | 0.0396 | 1.1539 | −0.0088 | 0.0658 |
| −0.100 | 2.87×10¹⁹ | 1.0354 | −0.2710 | 0.0850 | 2.4800 | −0.0189 | 0.1413 |
| −0.080 | 6.15×10¹⁹ | 2.1987 | −0.5828 | 0.1809 | 5.2782 | −0.0407 | 0.3005 |

Between those rows, the 1.0×10¹⁷ holes per cm³ of a net doping of 10¹⁷ have this σ/τ, in the same unit:

```
    0.003644    -0.000943     0.000299
   -0.000943     0.008712    -0.000066
    0.000299    -0.000066     0.000497
```

Dividing by ne²/mₑ = 0.2818, also in that unit, gives 1/m in 1/mₑ:

```
    0.01293    -0.00335     0.00106
   -0.00335     0.03092    -0.00023
    0.00106    -0.00023     0.00176
```

Its principal masses are over 30 along [−1 2 0], over 30 along (0.98, 0.18, 0.09) and over 30 along [0 −1 2]. The conductivity mass of grains side by side is their harmonic mean, 65.8 mₑ, which says only that the band is flat and its carriers are localised. The Fermi level lies 0.247 eV from the edge, inside the gap, where one parabolic band of free electrons would hold 1.81×10¹⁵ per cm³. The density-of-states mass is therefore (1.00×10¹⁷/1.81×10¹⁵)^(2/3) = 14.5 mₑ.

With four different tenths of the k-points left out of the fit, though never the two at the edges, the conductivity mass is 65.84, 65.86, 65.90 and 66.13. Its largest change, 0.36 mₑ, is taken as the error from the sampling.

For electrons at 300 K, BoltzTraP2 returned these densities and conductivities, with σ/τ in 10¹⁶ S/(m s):

| Fermi level into the band (eV) | Electrons per cm³ | xx | xy | xz | yy | yz | zz |
| --- | --- | --- | --- | --- | --- | --- | --- |
| −0.280 | 1.26×10¹⁶ | 0.0044 | −0.0010 | 0.0000 | 0.0023 | 0.0000 | 0.0003 |
| −0.260 | 2.72×10¹⁶ | 0.0095 | −0.0023 | 0.0000 | 0.0050 | 0.0001 | 0.0007 |
| −0.240 | 5.90×10¹⁶ | 0.0207 | −0.0049 | 0.0001 | 0.0107 | 0.0002 | 0.0015 |
| −0.220 | 1.28×10¹⁷ | 0.0448 | −0.0106 | 0.0002 | 0.0233 | 0.0005 | 0.0032 |
| −0.200 | 2.77×10¹⁷ | 0.0971 | −0.0231 | 0.0005 | 0.0505 | 0.0011 | 0.0070 |
| −0.180 | 6.01×10¹⁷ | 0.2104 | −0.0500 | 0.0010 | 0.1094 | 0.0023 | 0.0151 |
| −0.160 | 1.30×10¹⁸ | 0.4558 | −0.1083 | 0.0022 | 0.2370 | 0.0050 | 0.0327 |
| −0.140 | 2.82×10¹⁸ | 0.9867 | −0.2344 | 0.0048 | 0.5131 | 0.0109 | 0.0707 |
| −0.120 | 6.10×10¹⁸ | 2.1329 | −0.5067 | 0.0103 | 1.1090 | 0.0234 | 0.1525 |
| −0.100 | 1.32×10¹⁹ | 4.5960 | −1.0917 | 0.0224 | 2.3897 | 0.0497 | 0.3270 |
| −0.080 | 2.83×10¹⁹ | 9.8368 | −2.3352 | 0.0487 | 5.1144 | 0.1033 | 0.6920 |
| −0.060 | 6.01×10¹⁹ | 20.7567 | −4.9223 | 0.1056 | 10.7908 | 0.2047 | 1.4261 |

Between those rows, the 1.0×10¹⁷ electrons per cm³ of a net doping of 10¹⁷ have this σ/τ, in the same unit:

```
    0.035001    -0.008317     0.000169
   -0.008317     0.018200     0.000388
    0.000169     0.000388     0.002514
```

Dividing by ne²/mₑ = 0.2818, also in that unit, gives 1/m in 1/mₑ:

```
    0.12421    -0.02952     0.00060
   -0.02952     0.06458     0.00138
    0.00060     0.00138     0.00892
```

Its principal masses are 7.3 along (0.92, −0.38, 0.00), 19 along [0 1 0] and over 30 along [0 −1 2]. The conductivity mass of grains side by side is their harmonic mean, 15.2 mₑ. The Fermi level lies 0.226 eV from the edge, inside the gap, where one parabolic band of free electrons would hold 3.95×10¹⁵ per cm³. The density-of-states mass is therefore (1.00×10¹⁷/3.95×10¹⁵)^(2/3) = 8.62 mₑ.

With four different tenths of the k-points left out of the fit, though never the two at the edges, the conductivity mass is 15.18, 15.18, 15.18 and 15.16. Its largest change, 0.016 mₑ, is taken as the error from the sampling. BoltzTraP2's four fits and sums, for both carriers, took 19 s on 4 CPUs (AMD EPYC).

Hotter carriers reach further from the edge, where a band is no longer a parabola and other valleys begin:

| Carriers | T (K) | Lightest | Middle | Heaviest | Conductivity mass | Density-of-states mass |
| --- | --- | --- | --- | --- | --- | --- |
| holes | 300 | over 30 | over 30 | over 30 | over 30 | 14.5 |
| holes | 600 | over 30 | over 30 | over 30 | over 30 | 10.9 |
| holes | 900 | over 30 | over 30 | over 30 | over 30 | 8.66 |
| electrons | 300 | 7.33 | 19.0 | over 30 | 15.2 | 8.62 |
| electrons | 600 | 12.2 | over 30 | over 30 | 25.5 | 6.86 |
| electrons | 900 | 17.3 | over 30 | over 30 | over 30 | 5.53 |

### The undoped crystal

A band holds carriers as N = 2(m kT/2πħ²)^(3/2) levels at its edge would, with m the density-of-states mass above. Heat then excites nᵢ = √(N_c N_v) exp(−E_g/2kT) of each kind. The gap is 1.692 + 2.268 = 3.960 eV, with the correction from the dielectric-dependent hybrid of r²SCAN, and is kept at its value for atoms at rest. Hybrids differ in how much exact exchange they mix in, and so in the gap. In the calculation of this polymorph's optics, HSE06 widens it by 2.915 − 1.701 = 1.214 eV. That would multiply nᵢ at 300 K by exp((2.268 − 1.214) eV/2kT), which is about 7.1×10⁸, and shows how uncertain nᵢ is.

| T (K) | N_c (per cm³) | N_v (per cm³) | E_g/2kT | nᵢ (per cm³) | Fermi level above the valence top (eV) |
| --- | --- | --- | --- | --- | --- |
| 300 | 6.35×10²⁰ | 1.38×10²¹ | 76.59 | 5.12×10⁻¹³ | 1.990 |
| 600 | 1.28×10²¹ | 2.54×10²¹ | 38.30 | 42000 | 1.998 |
| 900 | 1.70×10²¹ | 3.32×10²¹ | 25.53 | 1.94×10¹⁰ | 2.006 |

### Limits

A mass's error bar is its largest change when a tenth of the k-points is left out of the fit. That covers the sampling alone, and not the functional or the model. No Boltzmann mobility is given for holes. The holes' conductivity mass is over 3 electron masses, so they would go only about an atomic spacing between collisions, and band transport doesn't describe them. No Boltzmann mobility is given for electrons. The electrons' conductivity mass is over 3 electron masses, so they would go only about an atomic spacing between collisions, and band transport doesn't describe them. Whether the crystal can be doped is a question for its defects.

## Thermoelectric transport in Sr4Cu8Si5Se3O24 (F2)

The bands are VASP's, in r²SCAN, with a Hubbard U where the polymorph has one.

The values are those of state F2-1, which stands for the polymorph. The bands, and any rates of scattering, are those of the calculation of the carriers.

### From the bands alone

The Seebeck coefficient S is the mean entropy that a carrier takes with it, over its charge. It depends on how the time between collisions changes with energy, and not on its size, so with few carriers, all of one kind, the bands nearly settle it. Rigid bands are filled to each doping. Two simple models show how much it hangs on the scattering: one time for all carriers, and a rate in proportion to the density of states, as sound waves give. σ/τ is the conductivity for each second of that one time. A mean S is tr(σS)/tr σ, in which each direction counts by its conductivity, so off-diagonal terms can put it outside the three entries shown. The second model's rate can turn the sign of S, which is that model's doing and no prediction. Where heat excites about as many carriers as the doping gives, electrons and holes cancel in S, which then hangs on the gap and on the ratio of their times.

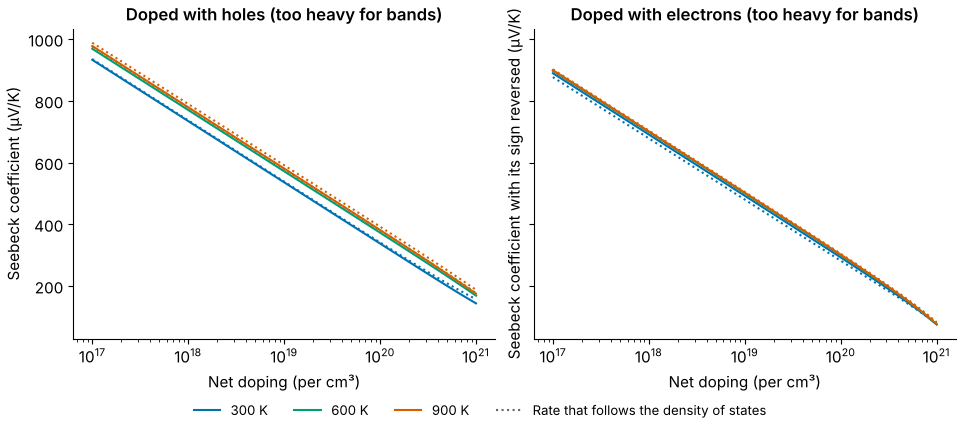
The Seebeck coefficient of Sr4Cu8Si5Se3O24 (F2) from its bands alone, for grains side by side. Solid lines give every carrier the same time between collisions, and dotted ones a rate of scattering in proportion to the density of states. Where the carriers are too heavy for bands, the values are only formal.

With holes, which are too heavy for band transport, so that these are formal values, BoltzTraP2's sums give the following, with S in μV/K:

| T (K) | Net doping per cm³ | Fermi level into the band (eV) | S xx | S yy | S zz | Mean S | Mean S in the second model | σ/τ (S/(m s)) |
| --- | --- | --- | --- | --- | --- | --- | --- | --- |
| 300 | 10¹⁷ | −0.247 | +917 | +934 | +924 | +933 | +935 | 4.28×10¹³ |
| 300 | 3×10¹⁷ | −0.218 | +823 | +840 | +830 | +838 | +840 | 1.29×10¹⁴ |
| 300 | 10¹⁸ | −0.187 | +719 | +736 | +726 | +734 | +737 | 4.28×10¹⁴ |
| 300 | 3×10¹⁸ | −0.159 | +624 | +641 | +631 | +640 | +642 | 1.28×10¹⁵ |
| 300 | 10¹⁹ | −0.127 | +520 | +538 | +527 | +536 | +538 | 4.27×10¹⁵ |
| 300 | 3×10¹⁹ | −0.099 | +426 | +443 | +433 | +441 | +444 | 1.28×10¹⁶ |
| 300 | 10²⁰ | −0.067 | +322 | +339 | +329 | +338 | +341 | 4.17×10¹⁶ |
| 300 | 3×10²⁰ | −0.037 | +226 | +244 | +233 | +243 | +250 | 1.19×10¹⁷ |
| 300 | 10²¹ | +0.001 | +122 | +142 | +127 | +144 | +157 | 3.34×10¹⁷ |
| 600 | 10¹⁷ | −0.524 | +952 | +965 | +953 | +969 | +976 | 2.73×10¹³ |
| 600 | 3×10¹⁷ | −0.468 | +857 | +870 | +858 | +874 | +882 | 8.18×10¹³ |
| 600 | 10¹⁸ | −0.405 | +753 | +766 | +754 | +770 | +778 | 2.73×10¹⁴ |
| 600 | 3×10¹⁸ | −0.348 | +659 | +672 | +659 | +676 | +683 | 8.18×10¹⁴ |
| 600 | 10¹⁹ | −0.286 | +555 | +568 | +556 | +572 | +579 | 2.72×10¹⁵ |
| 600 | 3×10¹⁹ | −0.229 | +460 | +473 | +461 | +477 | +485 | 8.15×10¹⁵ |
| 600 | 10²⁰ | −0.166 | +356 | +369 | +356 | +373 | +381 | 2.69×10¹⁶ |
| 600 | 3×10²⁰ | −0.107 | +259 | +273 | +260 | +277 | +285 | 7.89×10¹⁶ |
| 600 | 10²¹ | −0.036 | +150 | +163 | +150 | +169 | +177 | 2.42×10¹⁷ |
| 900 | 10¹⁷ | −0.807 | +968 | +971 | +980 | +977 | +988 | 2.09×10¹³ |
| 900 | 3×10¹⁷ | −0.722 | +874 | +876 | +885 | +883 | +893 | 6.27×10¹³ |
| 900 | 10¹⁸ | −0.629 | +770 | +773 | +782 | +779 | +790 | 2.09×10¹⁴ |
| 900 | 3×10¹⁸ | −0.544 | +675 | +678 | +687 | +684 | +695 | 6.27×10¹⁴ |
| 900 | 10¹⁹ | −0.450 | +571 | +574 | +583 | +580 | +591 | 2.09×10¹⁵ |
| 900 | 3×10¹⁹ | −0.365 | +477 | +479 | +488 | +486 | +496 | 6.25×10¹⁵ |
| 900 | 10²⁰ | −0.270 | +372 | +375 | +384 | +381 | +392 | 2.07×10¹⁶ |
| 900 | 3×10²⁰ | −0.182 | +276 | +278 | +289 | +285 | +296 | 6.07×10¹⁶ |
| 900 | 10²¹ | −0.078 | +168 | +167 | +183 | +175 | +187 | 1.88×10¹⁷ |

With four different tenths of the k-points left out of the fit, the mean S at 300 K and 10¹⁹ holes per cm³ is +536.0, +535.9, +535.9 and +535.9.

With electrons, which are too heavy for band transport, so that these are formal values, BoltzTraP2's sums give the following, with S in μV/K:

| T (K) | Net doping per cm³ | Fermi level into the band (eV) | S xx | S yy | S zz | Mean S | Mean S in the second model | σ/τ (S/(m s)) |
| --- | --- | --- | --- | --- | --- | --- | --- | --- |
| 300 | 10¹⁷ | −0.226 | −892 | −893 | −828 | −889 | −877 | 1.86×10¹⁴ |
| 300 | 3×10¹⁷ | −0.198 | −797 | −799 | −734 | −795 | −782 | 5.57×10¹⁴ |
| 300 | 10¹⁸ | −0.167 | −693 | −695 | −630 | −691 | −678 | 1.86×10¹⁵ |
| 300 | 3×10¹⁸ | −0.138 | −599 | −600 | −535 | −596 | −584 | 5.57×10¹⁵ |
| 300 | 10¹⁹ | −0.107 | −495 | −496 | −431 | −492 | −480 | 1.85×10¹⁶ |
| 300 | 3×10¹⁹ | −0.078 | −400 | −401 | −336 | −397 | −385 | 5.53×10¹⁶ |
| 300 | 10²⁰ | −0.046 | −295 | −296 | −232 | −293 | −282 | 1.81×10¹⁷ |
| 300 | 3×10²⁰ | −0.014 | −196 | −198 | −135 | −195 | −187 | 5.13×10¹⁷ |
| 300 | 10²¹ | +0.029 | −75 | −78 | −24 | −75 | −78 | 1.37×10¹⁸ |
| 600 | 10¹⁷ | −0.489 | −898 | −899 | −866 | −898 | −897 | 1.10×10¹⁴ |
| 600 | 3×10¹⁷ | −0.432 | −803 | −805 | −771 | −803 | −803 | 3.31×10¹⁴ |
| 600 | 10¹⁸ | −0.370 | −699 | −701 | −668 | −699 | −699 | 1.10×10¹⁵ |
| 600 | 3×10¹⁸ | −0.313 | −605 | −606 | −573 | −605 | −604 | 3.31×10¹⁵ |
| 600 | 10¹⁹ | −0.251 | −501 | −502 | −469 | −501 | −500 | 1.10×10¹⁶ |
| 600 | 3×10¹⁹ | −0.193 | −406 | −407 | −374 | −406 | −405 | 3.28×10¹⁶ |
| 600 | 10²⁰ | −0.130 | −300 | −302 | −269 | −300 | −300 | 1.07×10¹⁷ |
| 600 | 3×10²⁰ | −0.069 | −200 | −202 | −170 | −200 | −201 | 3.04×10¹⁷ |
| 600 | 10²¹ | +0.011 | −75 | −77 | −49 | −76 | −79 | 7.99×10¹⁷ |
| 900 | 10¹⁷ | −0.755 | −899 | −900 | −879 | −899 | −902 | 7.73×10¹³ |
| 900 | 3×10¹⁷ | −0.670 | −805 | −805 | −784 | −804 | −807 | 2.32×10¹⁴ |
| 900 | 10¹⁸ | −0.577 | −701 | −701 | −680 | −701 | −704 | 7.73×10¹⁴ |
| 900 | 3×10¹⁸ | −0.491 | −606 | −607 | −586 | −606 | −609 | 2.32×10¹⁵ |
| 900 | 10¹⁹ | −0.398 | −502 | −503 | −482 | −502 | −505 | 7.71×10¹⁵ |
| 900 | 3×10¹⁹ | −0.312 | −407 | −408 | −386 | −407 | −410 | 2.30×10¹⁶ |
| 900 | 10²⁰ | −0.217 | −302 | −302 | −281 | −301 | −305 | 7.52×10¹⁶ |
| 900 | 3×10²⁰ | −0.126 | −202 | −202 | −182 | −202 | −205 | 2.13×10¹⁷ |
| 900 | 10²¹ | −0.010 | −77 | −76 | −58 | −76 | −83 | 5.54×10¹⁷ |

With four different tenths of the k-points left out of the fit, the mean S at 300 K and 10¹⁹ electrons per cm³ is −492.2, −492.2, −492.2 and −492.2.

### Limits

The error bar on a Seebeck coefficient from the bands alone is its largest change when a tenth of the k-points is left out of the fit. That covers the sampling alone, and not the functional or the model. No power factor is given for holes. The holes' conductivity mass is over 3 electron masses, so they would go only about an atomic spacing between collisions, and band transport doesn't describe them. No power factor is given for electrons. The electrons' conductivity mass is over 3 electron masses, so they would go only about an atomic spacing between collisions, and band transport doesn't describe them. The holes are so heavy that they may hop, and the Seebeck coefficient of a band then doesn't apply. The electrons are so heavy that they may hop, and the Seebeck coefficient of a band then doesn't apply. The bands are taken as rigid, and as they are at 0 K. Whether the crystal can be doped so far, or survives these temperatures, isn't decided here.
